# Simulated properties of KRbAgSn3F9, polymorph S274

The nominal charges in KRbAgSn3F9 are K +1, Rb +1, Ag +1, Sn +2 and F -1. A structure search gave the polymorphs and their orderings their names. “The learned potential” is the interatomic potential of that search. Our DFT code, like VASP, is a plane-wave DFT code. These logs supplement a report on the compound, whose other calculations supply the inputs that aren't derived here.

S274, an ordered state, as relaxed in r²SCAN+rVV10 with no U, in fractional coordinates:
P1; a 6.092, b 8.562, c 11.153, α 78.7, β 74.9, γ 90.0
K 0.815 0.698 0.883
K 0.245 0.400 0.090
Rb 0.212 0.901 0.093
Rb 0.852 0.204 0.873
Ag 0.432 0.520 0.486
Ag 0.638 0.021 0.484
Sn 0.412 0.001 0.726
Sn 0.653 0.624 0.243
Sn 0.959 0.802 0.491
Sn 0.107 0.308 0.479
Sn 0.650 0.124 0.242
Sn 0.412 0.501 0.730
F 0.570 0.451 0.867
F 0.491 0.145 0.105
F 0.053 0.680 0.350
F 0.013 0.113 0.619
F 0.703 0.878 0.187
F 0.152 0.189 0.336
F 0.113 0.936 0.853
F 0.946 0.627 0.111
F 0.432 0.732 0.767
F 0.635 0.376 0.203
F 0.285 0.820 0.492
F 0.358 0.226 0.783
F 0.914 0.611 0.633
F 0.781 0.326 0.478
F 0.572 0.960 0.864
F 0.491 0.652 0.105
F 0.949 0.168 0.109
F 0.118 0.477 0.866
Rb has 8 F at 2.73–3.02 Å; K has 8 F at 2.62–2.95 Å; Ag has 2 or 3 F at 2.69–3.21 Å (uncounted ones from 3.24); Sn has 3 or 4 F at 1.99–2.31 Å; Ag–Sn contacts of 2.65–2.67 Å.
By those neighbours, the Rb polyhedra share edges with one another and form chains; the K polyhedra share edges with one another and form chains; the Ag polyhedra share corners with one another and form chains; the Sn polyhedra share corners with one another and form isolated groups and chains. All the bonds between cations and anions together form a three-dimensional network.

A calculation below may use another cell or other axes, or relax the structure again.

## Charges and bonding of KRbAgSn3F9 in polymorph S274

It is one ordered structure, in space group P1.

Bader's analysis divides space at the surfaces across which the electron density has no gradient, so that each nucleus has a basin. The basins were found in the density of all electrons, rebuilt from the projector-augmented waves, with the weights of Yu and Trinkle in critic2. The smooth valence density was then added up in them, since a grid can't resolve the cusps at the nuclei.

The cell has 30 atoms, and these vectors in Å, which fix the axes x, y and z and all fractional coordinates: a₁ = (6.0919, 0.0005, 0.0090); a₂ = (0.0001, 8.5621, -0.0062); a₃ = (-2.9122, -2.1784, 10.5436). The density is that of r²SCAN+rVV10 in VASP at 600 eV, on a 3×2×2 mesh of k-points, and is tabulated on a grid of 90×128×160 points.

```
       N       E                     dE             d eps       ncg     rms          rms(c)
DAV:   1    -0.358341649811E+03   -0.35834E+03   -0.25884E+01  5104   0.608E+01    0.884E+01
DAV:   2    -0.357079075310E+03    0.12626E+01   -0.56726E+00  5272   0.442E+01    0.564E+01
DAV:   3    -0.357230232481E+03   -0.15116E+00   -0.21431E+00  5432   0.146E+01    0.277E+00
DAV:   4    -0.357133129624E+03    0.97103E-01   -0.77555E-01  5328   0.147E+01    0.366E+00
DAV:   5    -0.357140130750E+03   -0.70011E-02   -0.99133E-02  5504   0.315E+00    0.321E-01
DAV:   6    -0.357142321675E+03   -0.21909E-02   -0.23898E-02  5504   0.115E+00    0.164E+00
DAV:   7    -0.357142794746E+03   -0.47307E-03   -0.95106E-03  5496   0.797E-01    0.224E-01
DAV:   8    -0.357143387085E+03   -0.59234E-03   -0.46909E-03  5504   0.422E-01    0.852E-01
DAV:   9    -0.357143540751E+03   -0.15367E-03   -0.24229E-03  5504   0.372E-01    0.202E-01
DAV:  10    -0.357143764590E+03   -0.22384E-03   -0.13413E-03  5336   0.216E-01    0.400E-01
DAV:  11    -0.357143835950E+03   -0.71360E-04   -0.76537E-04  4736   0.189E-01    0.125E-01
DAV:  12    -0.357143881681E+03   -0.45732E-04   -0.43723E-04  3744   0.120E-01    0.841E-02
DAV:  13    -0.357143915229E+03   -0.33547E-04   -0.28120E-04  3544   0.112E-01    0.882E-02
DAV:  14    -0.357143933351E+03   -0.18122E-04   -0.17901E-04  3288   0.757E-02    0.688E-02
DAV:  15    -0.357143946245E+03   -0.12894E-04   -0.11052E-04  2968   0.753E-02    0.499E-03
DAV:  16    -0.357143959042E+03   -0.12798E-04   -0.71704E-05  2648   0.563E-02    0.157E-03
DAV:  17    -0.357143964595E+03   -0.55526E-05   -0.43353E-05  2440   0.529E-02
   1 F= -.35714396E+03 E0= -.35714396E+03  d E =-.789329E-59
```

This is critic2's table, with the atoms in order of atomic number. Volumes are in bohr³, each of 0.14818 Å³. The last column has the valence electrons in each basin, and the columns cp, ncp and mult, which label the sites, aren't used. Nor are Pop and Lap, the sums of the whole density and its Laplacian, which the cusps spoil.

```
* Integrated atomic properties
# Integrable properties 1 to 4
# Id   cp   ncp   Name  Z   mult     Volume            Pop             Lap          electrons
  1    1    1      F    9   --   1.04332636E+02  9.73320258E+00 -9.61600136E-01  7.77203358E+00
  2    2    2      F    9   --   1.04607922E+02  9.74473008E+00  3.95786195E-01  7.77046953E+00
  3    3    3      F    9   --   1.15964195E+02  9.94646003E+00 -4.28185866E-01  7.79910734E+00
  4    4    4      F    9   --   1.14808097E+02  9.80033736E+00  3.44257051E-01  7.79565321E+00
  5    5    5      F    9   --   1.11949211E+02  9.80273692E+00  4.64078200E-01  7.81604438E+00
  6    6    6      F    9   --   1.16210596E+02  9.78692330E+00 -5.74603001E-01  7.79220553E+00
  7    7    7      F    9   --   1.08426146E+02  9.74663509E+00 -2.74744925E-01  7.77170590E+00
  8    8    8      F    9   --   1.09686346E+02  9.78328502E+00  5.03585587E-01  7.76951748E+00
  9    9    9      F    9   --   1.08615674E+02  9.79969524E+00 -6.05086566E+00  7.81104135E+00
  10   10   10     F    9   --   1.08713677E+02  9.80302864E+00  2.28372313E+00  7.81150921E+00
  11   11   11     F    9   --   1.12083265E+02  9.75531694E+00 -7.06774341E-01  7.78170919E+00
  12   12   12     F    9   --   1.11452068E+02  9.82773926E+00  5.79881072E+00  7.81643310E+00
  13   13   13     F    9   --   1.16705282E+02  9.75490938E+00 -1.28260975E+00  7.79105629E+00
  14   14   14     F    9   --   1.11641162E+02  9.72602109E+00 -5.98423407E-01  7.78149308E+00
  15   15   15     F    9   --   1.07375758E+02  9.75579199E+00 -4.73181078E+00  7.78181603E+00
  16   16   16     F    9   --   1.07619327E+02  9.75863683E+00 -6.52613144E-01  7.78318771E+00
  17   17   17     F    9   --   1.07151256E+02  9.70388990E+00  7.85533192E-01  7.78114579E+00
  18   18   18     F    9   --   1.08945621E+02  9.73291893E+00  3.14859391E-01  7.77692164E+00
  19   19   19     K    19  --   1.33035174E+02  1.74725323E+01  1.36600413E-01  8.09430290E+00
  20   20   20     K    19  --   1.31991437E+02  1.78707238E+01  8.43819307E-01  8.09439477E+00
  21   21   21     Rb   37  --   1.69749772E+02  3.74078452E+01  5.46546369E-01  8.08578914E+00
  22   22   22     Rb   37  --   1.69227674E+02  3.46931945E+01 -1.35915626E+00  8.08667674E+00
  23   23   23     Ag   47  --   1.58080570E+02  4.52100218E+01  2.59603036E+00  1.88451111E+01
  24   24   24     Ag   47  --   1.58583149E+02  4.50120868E+01  4.97890465E-01  1.88532640E+01
  25   25   25     Sn   50  --   1.26674243E+02  6.82047619E+01  1.91934486E+00  1.22553503E+01
  26   26   26     Sn   50  --   1.26639268E+02  4.69846775E+01 -1.05797758E+00  1.22567599E+01
  27   27   27     Sn   50  --   1.49309640E+02  4.64145423E+01  4.96385328E-01  1.23598958E+01
  28   28   28     Sn   50  --   1.48156365E+02  4.63526969E+01  9.99352422E-01  1.23599083E+01
  29   29   29     Sn   50  --   1.26793397E+02  4.66059929E+01 -6.37745986E-01  1.22498925E+01
  30   30   30     Sn   50  --   1.27628581E+02  5.29746993E+01  3.90507829E-01  1.22556000E+01
------------------------------------------------------------------------------------------------
  Sum                            3.71215751E+03  6.81166034E+02 -1.83756343E-11  2.83999996E+02
```

critic2 took 4.7 s, reading the grids included, with 16 threads (AMD EPYC).

The basins hold 284.000 of the cell's 284 valence electrons, and fill 550.08 of its 550.08 Å³. An atom's charge is the valence count that the calculation gives it, less the electrons N in its basin. Its radius is that of a sphere of the basin's volume.

| Site | Atoms | Fractional position | Valence | N | Charge (e) | Volume (Å³) | Radius (Å) |
| --- | --- | --- | --- | --- | --- | --- | --- |
| K1 | 1 | 0.185 0.302 0.883 | 9 | 8.094 | +0.906 | 19.71 | 1.68 |
| K2 | 1 | 0.755 0.600 0.090 | 9 | 8.094 | +0.906 | 19.56 | 1.67 |
| Rb1 | 1 | 0.788 0.099 0.093 | 9 | 8.086 | +0.914 | 25.15 | 1.82 |
| Rb2 | 1 | 0.148 0.796 0.873 | 9 | 8.087 | +0.913 | 25.08 | 1.82 |
| Ag1 | 1 | 0.568 0.480 0.486 | 19 | 18.845 | +0.155 | 23.43 | 1.77 |
| Ag2 | 1 | 0.362 0.979 0.484 | 19 | 18.853 | +0.147 | 23.50 | 1.78 |
| Sn1 | 1 | 0.588 0.000 0.726 | 14 | 12.255 | +1.745 | 18.77 | 1.65 |
| Sn2 | 1 | 0.347 0.376 0.243 | 14 | 12.257 | +1.743 | 18.77 | 1.65 |
| Sn3 | 1 | 0.041 0.198 0.491 | 14 | 12.360 | +1.640 | 22.13 | 1.74 |
| Sn4 | 1 | 0.893 0.692 0.479 | 14 | 12.360 | +1.640 | 21.95 | 1.74 |
| Sn5 | 1 | 0.350 0.876 0.242 | 14 | 12.250 | +1.750 | 18.79 | 1.65 |
| Sn6 | 1 | 0.588 0.499 0.730 | 14 | 12.256 | +1.744 | 18.91 | 1.65 |
| F1 | 1 | 0.430 0.549 0.867 | 7 | 7.772 | -0.772 | 15.46 | 1.55 |
| F2 | 1 | 0.509 0.855 0.105 | 7 | 7.771 | -0.771 | 15.50 | 1.55 |
| F3 | 1 | 0.947 0.320 0.350 | 7 | 7.799 | -0.799 | 17.18 | 1.60 |
| F4 | 1 | 0.987 0.887 0.619 | 7 | 7.796 | -0.796 | 17.01 | 1.60 |
| F5 | 1 | 0.297 0.122 0.187 | 7 | 7.816 | -0.816 | 16.59 | 1.58 |
| F6 | 1 | 0.848 0.811 0.336 | 7 | 7.792 | -0.792 | 17.22 | 1.60 |
| F7 | 1 | 0.887 0.064 0.853 | 7 | 7.772 | -0.772 | 16.07 | 1.57 |
| F8 | 1 | 0.054 0.373 0.111 | 7 | 7.769 | -0.769 | 16.25 | 1.57 |
| F9 | 1 | 0.568 0.268 0.767 | 7 | 7.811 | -0.811 | 16.10 | 1.57 |
| F10 | 1 | 0.365 0.624 0.203 | 7 | 7.811 | -0.811 | 16.11 | 1.57 |
| F11 | 1 | 0.715 0.180 0.492 | 7 | 7.782 | -0.782 | 16.61 | 1.58 |
| F12 | 1 | 0.642 0.774 0.783 | 7 | 7.816 | -0.816 | 16.52 | 1.58 |
| F13 | 1 | 0.086 0.389 0.633 | 7 | 7.791 | -0.791 | 17.29 | 1.60 |
| F14 | 1 | 0.219 0.674 0.478 | 7 | 7.782 | -0.782 | 16.54 | 1.58 |
| F15 | 1 | 0.428 0.040 0.864 | 7 | 7.782 | -0.782 | 15.91 | 1.56 |
| F16 | 1 | 0.509 0.348 0.105 | 7 | 7.783 | -0.783 | 15.95 | 1.56 |
| F17 | 1 | 0.051 0.832 0.109 | 7 | 7.781 | -0.781 | 15.88 | 1.56 |
| F18 | 1 | 0.882 0.523 0.866 | 7 | 7.777 | -0.777 | 16.14 | 1.57 |

For an error bar the charges were found again in r²SCAN with lighter settings: 500 eV, a 2×1×1 mesh, a grid of 72×108×144 points and no rVV10.

```
* Integrated atomic properties
# Integrable properties 1 to 4
# Id   cp   ncp   Name  Z   mult     Volume            Pop             Lap          electrons
  1    1    1      F    9   --   1.04336353E+02  9.83504165E+00  3.89962209E-02  7.77254353E+00
  2    2    2      F    9   --   1.04707066E+02  9.67886350E+00  1.23255849E+00  7.77115337E+00
  3    3    3      F    9   --   1.16463514E+02  9.72300596E+00 -8.41206459E-01  7.80079519E+00
  4    4    4      F    9   --   1.15116505E+02  1.00350518E+01  3.35001172E-02  7.79675863E+00
  5    5    5      F    9   --   1.11552596E+02  9.76763993E+00  1.50280464E-01  7.81431851E+00
  6    6    6      F    9   --   1.16432949E+02  9.72820538E+00  6.41673669E-01  7.79305787E+00
  7    7    7      F    9   --   1.08173766E+02  1.00762539E+01  6.96136900E-01  7.77053117E+00
  8    8    8      F    9   --   1.09404298E+02  9.93700886E+00  3.87074670E-01  7.76833708E+00
  9    9    9      F    9   --   1.08460528E+02  9.83364236E+00  2.53357062E+00  7.81092400E+00
  10   10   10     F    9   --   1.08516356E+02  9.74241596E+00 -2.09292201E+00  7.81161709E+00
  11   11   11     F    9   --   1.11492781E+02  9.64912924E+00  4.82446421E+00  7.77750792E+00
  12   12   12     F    9   --   1.11089778E+02  9.75035008E+00 -1.24886652E+00  7.81477645E+00
  13   13   13     F    9   --   1.16855349E+02  1.00209310E+01  4.75399895E-01  7.79167681E+00
  14   14   14     F    9   --   1.10991683E+02  9.86511471E+00  1.33540506E+00  7.77719837E+00
  15   15   15     F    9   --   1.07378542E+02  9.72422564E+00  7.31020939E-01  7.78220097E+00
  16   16   16     F    9   --   1.07626588E+02  9.69971062E+00  1.83312699E+00  7.78342227E+00
  17   17   17     F    9   --   1.06861175E+02  9.82954805E+00  9.86088407E-01  7.77979094E+00
  18   18   18     F    9   --   1.08645611E+02  9.63674530E+00  7.71934963E-01  7.77573835E+00
  19   19   19     K    19  --   1.33396571E+02  1.74551061E+01 -3.39048800E-01  8.09542869E+00
  20   20   20     K    19  --   1.32284568E+02  1.76262190E+01  1.23669994E-01  8.09555572E+00
  21   21   21     Rb   37  --   1.69841972E+02  3.44777504E+01 -6.46119677E-01  8.08690313E+00
  22   22   22     Rb   37  --   1.69463735E+02  3.49147380E+01 -1.89022147E+00  8.08796112E+00
  23   23   23     Ag   47  --   1.58399403E+02  6.73710030E+01  9.54946716E+00  1.88476006E+01
  24   24   24     Ag   47  --   1.58788582E+02  4.63882052E+01  8.47920074E-01  1.88551073E+01
  25   25   25     Sn   50  --   1.27130906E+02  4.62613454E+01  1.71060913E-01  1.22586664E+01
  26   26   26     Sn   50  --   1.27061210E+02  4.82367705E+01  7.57684575E-01  1.22597528E+01
  27   27   27     Sn   50  --   1.48636332E+02  4.67769998E+01 -3.05011407E+00  1.23531607E+01
  28   28   28     Sn   50  --   1.47511538E+02  4.70510193E+01 -2.50122723E+00  1.23533445E+01
  29   29   29     Sn   50  --   1.27328433E+02  4.63061874E+01 -1.18528822E+00  1.22541942E+01
  30   30   30     Sn   50  --   1.28208822E+02  4.71404913E+01 -1.43260199E+01  1.22599906E+01
------------------------------------------------------------------------------------------------
  Sum                            3.71215751E+03  6.76538719E+02  1.91171523E-11  2.84000014E+02
```

critic2 took 3.6 s, reading the grids included, with 16 threads (Intel(R) Xeon(R) Processor @ 2.80GHz).

Then they were found with those settings in the hybrid HSE06.

```
       N       E                     dE             d eps       ncg     rms          rms(c)
DAV:   1    -0.168996507932E+03   -0.16900E+03   -0.54738E+00  1104   0.120E+01    0.431E+00
DAV:   2    -0.169066498036E+03   -0.69990E-01   -0.42735E-01  1280   0.589E+00    0.484E+00
DAV:   3    -0.169073971440E+03   -0.74734E-02   -0.52477E-02  1168   0.182E+00    0.415E+00
DAV:   4    -0.169076584241E+03   -0.26128E-02   -0.15028E-02   992   0.112E+00    0.371E+00
DAV:   5    -0.169077850282E+03   -0.12660E-02   -0.59074E-03   544   0.572E-01    0.304E+00
DAV:   6    -0.169078568564E+03   -0.71828E-03   -0.40104E-03   480   0.581E-01    0.259E+00
DAV:   7    -0.169079017052E+03   -0.44849E-03   -0.29600E-03   456   0.498E-01    0.208E+00
DAV:   8    -0.169079303428E+03   -0.28638E-03   -0.19896E-03   416   0.528E-01    0.172E+00
DAV:   9    -0.169079536122E+03   -0.23269E-03   -0.19046E-03   480   0.468E-01    0.137E+00
DAV:  10    -0.169079683901E+03   -0.14778E-03   -0.11084E-03   416   0.475E-01    0.111E+00
DAV:  11    -0.169079804698E+03   -0.12080E-03   -0.10195E-03   440   0.419E-01    0.880E-01
DAV:  12    -0.169079877435E+03   -0.72737E-04   -0.58099E-04   392   0.414E-01    0.682E-01
DAV:  13    -0.169079928480E+03   -0.51045E-04   -0.42462E-04   376   0.376E-01    0.514E-01
DAV:  14    -0.169079970263E+03   -0.41783E-04   -0.35224E-04   368   0.359E-01
   1 F= -.16907997E+03 E0= -.16907997E+03  d E =-.231869E-23
```

```
* Integrated atomic properties
# Integrable properties 1 to 4
# Id   cp   ncp   Name  Z   mult     Volume            Pop             Lap          electrons
  1    1    1      F    9   --   1.04345294E+02  9.84088736E+00 -6.64810114E-02  7.77803080E+00
  2    2    2      F    9   --   1.04720894E+02  9.68485477E+00  1.19504293E+00  7.77675554E+00
  3    3    3      F    9   --   1.17071416E+02  9.73452842E+00 -8.93379866E-01  7.81251888E+00
  4    4    4      F    9   --   1.15699768E+02  1.00464020E+01 -3.83861771E-02  7.80843094E+00
  5    5    5      F    9   --   1.11858816E+02  9.77783398E+00  1.67128996E-01  7.82426643E+00
  6    6    6      F    9   --   1.17043792E+02  9.73922654E+00  8.39980842E-01  7.80427261E+00
  7    7    7      F    9   --   1.08228562E+02  1.00824918E+01  6.75934196E-01  7.77653654E+00
  8    8    8      F    9   --   1.09450278E+02  9.94324498E+00  3.66068655E-01  7.77421749E+00
  9    9    9      F    9   --   1.08707532E+02  9.84292964E+00  2.62498287E+00  7.82001823E+00
  10   10   10     F    9   --   1.08768776E+02  9.75173446E+00 -2.02051410E+00  7.82068668E+00
  11   11   11     F    9   --   1.12006730E+02  9.66025030E+00  4.71795559E+00  7.78886594E+00
  12   12   12     F    9   --   1.11390209E+02  9.76056368E+00 -1.22804536E+00  7.82474990E+00
  13   13   13     F    9   --   1.17474608E+02  1.00321049E+01  5.07644607E-01  7.80314067E+00
  14   14   14     F    9   --   1.11503765E+02  9.87611317E+00  1.33572100E+00  7.78850706E+00
  15   15   15     F    9   --   1.07401642E+02  9.73042761E+00  6.49669805E-01  7.78798905E+00
  16   16   16     F    9   --   1.07624662E+02  9.70578565E+00  1.71149617E+00  7.78904126E+00
  17   17   17     F    9   --   1.06861106E+02  9.83589840E+00  7.85684597E-01  7.78577361E+00
  18   18   18     F    9   --   1.08664560E+02  9.64311039E+00  7.04738429E-01  7.78164108E+00
  19   19   19     K    19  --   1.33545479E+02  1.74505219E+01 -3.13557186E-01  8.09070802E+00
  20   20   20     K    19  --   1.32431012E+02  1.76216620E+01  1.47698398E-01  8.09084987E+00
  21   21   21     Rb   37  --   1.69992236E+02  3.44727375E+01 -6.57704486E-01  8.08146857E+00
  22   22   22     Rb   37  --   1.69606971E+02  3.49096484E+01 -1.92572544E+00  8.08251670E+00
  23   23   23     Ag   47  --   1.58125082E+02  6.73702569E+01  1.03105788E+01  1.88471061E+01
  24   24   24     Ag   47  --   1.58505917E+02  4.63872140E+01  8.46564735E-01  1.88543925E+01
  25   25   25     Sn   50  --   1.26442915E+02  4.62404179E+01  1.41015038E-01  1.22380759E+01
  26   26   26     Sn   50  --   1.26363895E+02  4.82158665E+01  6.86356834E-01  1.22392171E+01
  27   27   27     Sn   50  --   1.47656675E+02  4.67512568E+01 -3.04086883E+00  1.23283968E+01
  28   28   28     Sn   50  --   1.46527258E+02  4.70254993E+01 -2.32992338E+00  1.23286510E+01
  29   29   29     Sn   50  --   1.26640505E+02  4.62854394E+01 -1.13461485E+00  1.22338428E+01
  30   30   30     Sn   50  --   1.27497154E+02  4.71195220E+01 -1.47650618E+01  1.22393462E+01
------------------------------------------------------------------------------------------------
  Sum                            3.71215751E+03  6.76538431E+02 -4.38582504E-12  2.84000014E+02
```

The error bar is the root of the sum of the squares of the two changes in each element's mean. It covers the settings and the choice between these two functionals, and not the choice of how to divide space.

| Element | First run (e) | Lighter settings (e) | HSE06 (e) | ± |
| --- | --- | --- | --- | --- |
| Rb | +0.914 | +0.913 | +0.918 | 0.006 |
| K | +0.906 | +0.905 | +0.909 | 0.005 |
| Ag | +0.151 | +0.149 | +0.149 | 0.002 |
| Sn | +1.710 | +1.710 | +1.732 | 0.022 |
| F | -0.789 | -0.788 | -0.797 | 0.009 |

Hirshfeld's rule divides space otherwise. It shares the density at each point among the atoms in proportion to their free, neutral densities, and usually gives smaller charges. Here it was applied to the smooth valence density of the first run.

```
* Integrated atomic properties
# Integrable properties 1 to 4
# Id   cp   ncp   Name  Z   mult     Volume            Pop             Lap          electrons
  1    1    1      F    9   --   6.79742260E+01  9.21374505E+00 -2.08278551E+00  7.24998307E+00
  2    2    2      F    9   --   6.83881420E+01  9.22640525E+00 -2.07487567E+00  7.24946267E+00
  3    3    3      F    9   --   7.22534598E+01  9.41362681E+00 -2.05446148E+00  7.26385532E+00
  4    4    4      F    9   --   7.20312933E+01  9.27075830E+00 -2.04548443E+00  7.26363009E+00
  5    5    5      F    9   --   6.65544684E+01  9.22300337E+00 -2.31619567E+00  7.23401132E+00
  6    6    6      F    9   --   7.25361299E+01  9.25628775E+00 -2.04227882E+00  7.25913469E+00
  7    7    7      F    9   --   6.94309513E+01  9.22969836E+00 -2.07329751E+00  7.25216444E+00
  8    8    8      F    9   --   6.98786536E+01  9.26441898E+00 -2.07552399E+00  7.24807827E+00
  9    9    9      F    9   --   6.51434936E+01  9.21548791E+00 -2.34206112E+00  7.22417488E+00
  10   10   10     F    9   --   6.51637850E+01  9.21822332E+00 -2.34534284E+00  7.22405512E+00
  11   11   11     F    9   --   7.03875411E+01  9.23576716E+00 -2.00080900E+00  7.25953316E+00
  12   12   12     F    9   --   6.64540160E+01  9.24816959E+00 -2.31445452E+00  7.23459359E+00
  13   13   13     F    9   --   7.28057234E+01  9.22606046E+00 -2.04103872E+00  7.25979415E+00
  14   14   14     F    9   --   7.01734918E+01  9.20612802E+00 -2.00339779E+00  7.25898156E+00
  15   15   15     F    9   --   6.91746293E+01  9.23636086E+00 -2.07116921E+00  7.25985714E+00
  16   16   16     F    9   --   6.88437181E+01  9.23759168E+00 -2.08380722E+00  7.25969927E+00
  17   17   17     F    9   --   6.90128246E+01  9.18515659E+00 -2.08239580E+00  7.25989257E+00
  18   18   18     F    9   --   6.97588814E+01  9.21307466E+00 -2.07641709E+00  7.25460601E+00
  19   19   19     K    19  --   2.06367626E+02  1.80947005E+01  2.68527636E+00  8.71105850E+00
  20   20   20     K    19  --   2.05021763E+02  1.84955747E+01  2.69206982E+00  8.71379230E+00
  21   21   21     Rb   37  --   2.38766404E+02  3.80196758E+01  2.76553538E+00  8.69487735E+00
  22   22   22     Rb   37  --   2.37548178E+02  3.53066267E+01  2.77463964E+00  8.69731575E+00
  23   23   23     Ag   47  --   1.60640608E+02  4.51934303E+01 -3.46470744E-01  1.88219993E+01
  24   24   24     Ag   47  --   1.60883196E+02  4.49889845E+01 -3.63979054E-01  1.88235434E+01
  25   25   25     Sn   50  --   2.03658040E+02  6.94357851E+01  4.81509605E+00  1.34994126E+01
  26   26   26     Sn   50  --   2.04008250E+02  4.82119342E+01  4.83691984E+00  1.34972298E+01
  27   27   27     Sn   50  --   2.21529830E+02  4.75601810E+01  4.29280678E+00  1.35164227E+01
  28   28   28     Sn   50  --   2.20276804E+02  4.75005751E+01  4.30177308E+00  1.35187497E+01
  29   29   29     Sn   50  --   2.03576840E+02  4.78393058E+01  4.84788872E+00  1.34964713E+01
  30   30   30     Sn   50  --   2.03914542E+02  5.41992958E+01  4.82424052E+00  1.34936157E+01
------------------------------------------------------------------------------------------------
  Sum                            3.71215751E+03  6.81166034E+02 -2.57175881E-09  2.83999996E+02
```

critic2 took 12.2 s, reading the grids included, with 16 threads (AMD EPYC).

| Element | Valence | Mean N | Hirshfeld charge (e) | Bader charge (e) |
| --- | --- | --- | --- | --- |
| Rb | 9 | 8.696 | +0.304 | +0.914 |
| K | 9 | 8.712 | +0.288 | +0.906 |
| Ag | 19 | 18.823 | +0.177 | +0.151 |
| Sn | 14 | 13.504 | +0.496 | +1.710 |
| F | 7 | 7.251 | -0.251 | -0.789 |

The nominal charges are oxidation states that were assumed with the composition, and not calculated, so they need not be this structure's. Against them the mean Bader charges are Rb +0.91 for +1 (91%), K +0.91 for +1 (91%), Ag +0.15 for +1 (15%), Sn +1.71 for +2 (86%) and F -0.79 for -1 (79%).

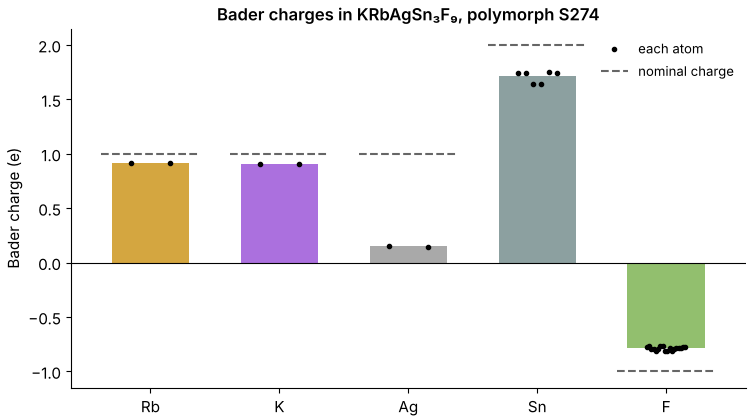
The Bader charge of each atom (dots) and each element's mean (bars), with the assumed nominal charges (dashed).

Neighbours are pairs with no third atom in the sphere that they span, and within 1.2 times either atom's nearest distance, with each distance scaled by the two covalent radii. A contact with under a fifth of the density of the densest one between the same elements is left out, as is one whose line dips twice. Along each pair's straight line the density of all electrons was interpolated, and its least value found. That lies close to the bond critical point of an unbent bond. It is low where closed shells touch, and higher where electrons are shared. Its place divides the distance into two radii.

| Pair | Distance (Å) | In the cell | Least density (e/Å³) | First radius (Å) | Second radius (Å) |
| --- | --- | --- | --- | --- | --- |
| Sn5–F2 | 1.989 | 1 | 0.711 | 1.03 | 0.95 |
| Sn2–F8 | 1.993 | 1 | 0.704 | 1.04 | 0.96 |
| Sn3–F11 | 1.994 | 1 | 0.701 | 1.04 | 0.96 |
| Sn4–F14 | 1.995 | 1 | 0.699 | 1.04 | 0.96 |
| Sn6–F1 | 1.995 | 1 | 0.700 | 1.04 | 0.96 |
| Sn1–F7 | 1.996 | 1 | 0.698 | 1.04 | 0.96 |
| Sn6–F18 | 2.003 | 1 | 0.686 | 1.04 | 0.96 |
| Sn1–F15 | 2.006 | 1 | 0.681 | 1.04 | 0.96 |
| Sn5–F17 | 2.007 | 1 | 0.678 | 1.04 | 0.96 |
| Sn4–F6 | 2.011 | 1 | 0.675 | 1.05 | 0.97 |
| Sn2–F16 | 2.012 | 1 | 0.672 | 1.05 | 0.97 |
| Sn3–F13 | 2.013 | 1 | 0.671 | 1.05 | 0.97 |
| Sn4–F4 | 2.014 | 1 | 0.670 | 1.05 | 0.97 |
| Sn3–F3 | 2.016 | 1 | 0.666 | 1.05 | 0.97 |
| Sn6–F9 | 2.115 | 1 | 0.512 | 1.10 | 1.02 |
| Sn5–F10 | 2.117 | 1 | 0.510 | 1.10 | 1.02 |
| Sn2–F5 | 2.147 | 1 | 0.478 | 1.12 | 1.03 |
| Sn1–F12 | 2.148 | 1 | 0.476 | 1.12 | 1.03 |
| Sn1–F9 | 2.260 | 1 | 0.358 | 1.18 | 1.08 |
| Sn2–F10 | 2.261 | 1 | 0.358 | 1.18 | 1.09 |
| Sn5–F5 | 2.308 | 1 | 0.325 | 1.20 | 1.11 |
| Sn6–F12 | 2.313 | 1 | 0.322 | 1.20 | 1.11 |
| Ag2–Sn5 | 2.654 | 1 | 0.391 | 1.30 | 1.35 |
| Ag2–Sn1 | 2.661 | 1 | 0.386 | 1.30 | 1.36 |
| Ag1–Sn6 | 2.662 | 1 | 0.386 | 1.30 | 1.36 |
| Ag1–Sn2 | 2.670 | 1 | 0.381 | 1.31 | 1.36 |
| Ag1–Sn4 | 2.711 | 1 | 0.347 | 1.33 | 1.38 |
| Ag2–Sn3 | 2.711 | 1 | 0.348 | 1.33 | 1.38 |
| K2–F17 | 2.624 | 1 | 0.119 | 1.36 | 1.26 |
| K1–F18 | 2.640 | 1 | 0.115 | 1.37 | 1.27 |
| K1–F7 | 2.647 | 1 | 0.112 | 1.38 | 1.27 |
| K1–F1 | 2.648 | 1 | 0.114 | 1.38 | 1.27 |
| K2–F2 | 2.657 | 1 | 0.111 | 1.38 | 1.28 |
| K2–F8 | 2.665 | 1 | 0.108 | 1.39 | 1.28 |
| K2–F16 | 2.682 | 1 | 0.105 | 1.39 | 1.29 |
| K1–F16 | 2.690 | 1 | 0.103 | 1.40 | 1.29 |
| K1–F15 | 2.695 | 1 | 0.101 | 1.40 | 1.29 |
| K2–F1 | 2.703 | 1 | 0.100 | 1.41 | 1.30 |
| K2–F18 | 2.762 | 1 | 0.087 | 1.44 | 1.33 |
| K1–F8 | 2.810 | 1 | 0.078 | 1.46 | 1.35 |
| K2–F6 | 2.899 | 1 | 0.063 | 1.51 | 1.39 |
| K1–F13 | 2.937 | 1 | 0.058 | 1.53 | 1.41 |
| K1–F9 | 2.940 | 1 | 0.058 | 1.53 | 1.41 |
| K2–F10 | 2.954 | 1 | 0.056 | 1.54 | 1.42 |
| Rb2–F1 | 2.725 | 1 | 0.126 | 1.47 | 1.25 |
| Rb1–F16 | 2.726 | 1 | 0.127 | 1.47 | 1.25 |
| Rb2–F15 | 2.729 | 1 | 0.126 | 1.47 | 1.26 |
| Rb1–F2 | 2.737 | 1 | 0.123 | 1.48 | 1.26 |
| Rb1–F8 | 2.793 | 1 | 0.109 | 1.51 | 1.28 |
| Rb2–F7 | 2.798 | 1 | 0.108 | 1.51 | 1.29 |
| Rb1–F17 | 2.801 | 1 | 0.108 | 1.51 | 1.29 |
| Rb2–F17 | 2.809 | 1 | 0.105 | 1.52 | 1.29 |
| Rb2–F18 | 2.821 | 1 | 0.103 | 1.52 | 1.30 |
| Rb1–F7 | 2.855 | 1 | 0.095 | 1.54 | 1.31 |
| Rb1–F15 | 2.859 | 1 | 0.094 | 1.54 | 1.32 |
| Rb2–F2 | 2.886 | 1 | 0.088 | 1.56 | 1.33 |
| Rb2–F12 | 2.975 | 1 | 0.074 | 1.61 | 1.37 |
| Rb1–F5 | 2.999 | 1 | 0.070 | 1.62 | 1.38 |
| Rb2–F4 | 3.004 | 1 | 0.069 | 1.62 | 1.38 |
| Rb1–F3 | 3.024 | 1 | 0.066 | 1.63 | 1.39 |
| Rb1–F5 | 3.404 | 1 | 0.030 | 1.80 | 1.60 |
| Rb2–F12 | 3.405 | 1 | 0.030 | 1.80 | 1.60 |

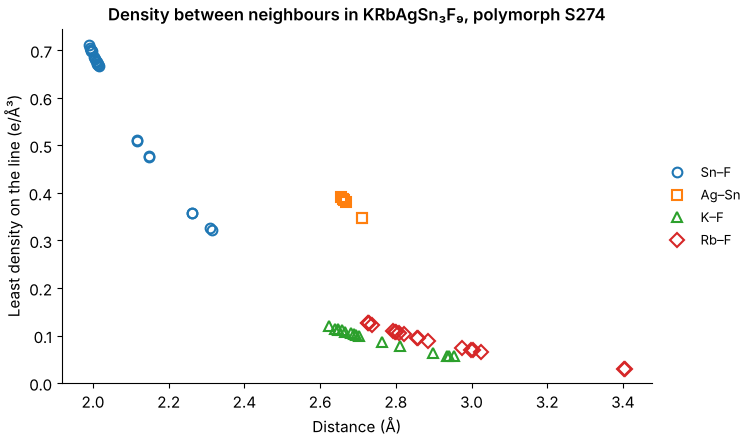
The least electron density on the straight line between each pair of neighbours, against their distance.

This is the density in e/Å³ along the densest contact of each pair of elements, against the share of the way from the first atom to the second.

| Share | Sn–F, 1.99 Å | Ag–Sn, 2.65 Å | K–F, 2.62 Å | Rb–F, 2.73 Å |
| --- | --- | --- | --- | --- |
| 0.15 | 34.9 | 17.1 | 5.09 | 11.8 |
| 0.20 | 22.6 | 9.51 | 3.59 | 3.68 |
| 0.25 | 12.8 | 4.24 | 2.29 | 2.16 |
| 0.30 | 6.26 | 1.86 | 1.26 | 1.31 |
| 0.35 | 2.97 | 0.904 | 0.652 | 0.748 |
| 0.40 | 1.51 | 0.537 | 0.332 | 0.41 |
| 0.45 | 0.913 | 0.411 | 0.181 | 0.228 |
| 0.50 | 0.721 | 0.394 | 0.124 | 0.145 |
| 0.55 | 0.753 | 0.441 | 0.13 | 0.128 |
| 0.60 | 0.97 | 0.563 | 0.197 | 0.174 |
| 0.65 | 1.42 | 0.842 | 0.355 | 0.304 |
| 0.70 | 2.23 | 1.58 | 0.704 | 0.602 |
| 0.75 | 3.62 | 3.77 | 1.47 | 1.28 |
| 0.80 | 5.88 | 10 | 3.06 | 2.75 |
| 0.85 | 9.11 | 22.6 | 6.25 | 5.81 |

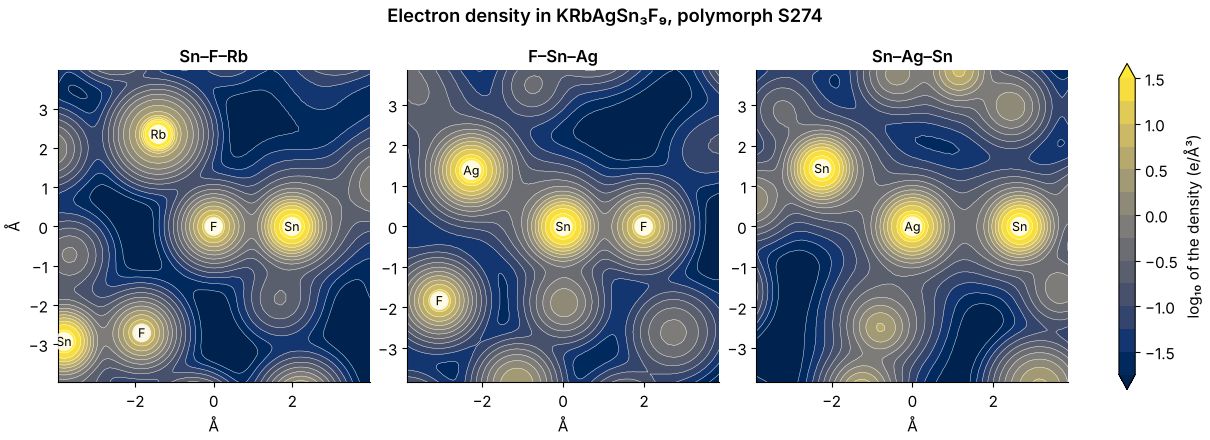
The density of all electrons in planes through Sn–F–Rb, F–Sn–Ag and Sn–Ag–Sn, with contours a quarter of a decade apart. Atoms within 0.35 Å of a plane are labelled.

The electron localisation function, ELF, is near 1 where electrons pair, 0.5 in a uniform gas, and near 0 between closed shells. It was found from the smooth valence orbitals on a grid of 40×54×70 points, so it is only qualitative near a nucleus, and means nothing inside the cores. These are its values along the same lines.

| Share | Sn–F | Ag–Sn | K–F | Rb–F |
| --- | --- | --- | --- | --- |
| 0.25 | 0.03 | 0.56 | 0.88 | 0.89 |
| 0.30 | 0.08 | 0.42 | 0.86 | 0.89 |
| 0.35 | 0.15 | 0.26 | 0.78 | 0.84 |
| 0.40 | 0.20 | 0.19 | 0.49 | 0.69 |
| 0.45 | 0.21 | 0.24 | 0.13 | 0.31 |
| 0.50 | 0.23 | 0.38 | 0.03 | 0.06 |
| 0.55 | 0.33 | 0.48 | 0.04 | 0.04 |
| 0.60 | 0.54 | 0.50 | 0.21 | 0.13 |
| 0.65 | 0.72 | 0.48 | 0.55 | 0.44 |
| 0.70 | 0.80 | 0.39 | 0.76 | 0.72 |
| 0.75 | 0.80 | 0.23 | 0.83 | 0.82 |

| Pair | Mean ELF where the density is least |
| --- | --- |
| Sn–F | 0.21 |
| Ag–Sn | 0.33 |
| K–F | 0.02 |
| Rb–F | 0.03 |

Its maxima above 0.6 that lie over 0.45 Å from every nucleus mark bonding pairs, lone pairs, or the closed outer shell of an anion or a cation. One this close to a heavy atom can lie inside its core. In a void with almost no density the function is unreliable. Those over 0.5 Å beyond the nearest atom's covalent radius aren't listed. This is the highest beside each site.

| Nearest site | ELF | Fractional position | Distance (Å) | Next nearest | Its distance (Å) |
| --- | --- | --- | --- | --- | --- |
| Rb1 | 0.90 | 0.775 0.167 0.057 | 0.76 | F8 | 2.33 |
| Rb2 | 0.90 | 0.150 0.722 0.900 | 0.75 | F18 | 2.27 |
| K1 | 0.88 | 0.200 0.241 0.914 | 0.68 | F15 | 2.29 |
| K2 | 0.88 | 0.750 0.537 0.043 | 0.67 | F18 | 2.30 |
| F1 | 0.85 | 0.400 0.611 0.871 | 0.56 | Rb2 | 2.21 |
| F9 | 0.85 | 0.550 0.278 0.814 | 0.56 | Sn6 | 2.31 |
| F7 | 0.85 | 0.950 0.019 0.843 | 0.56 | Sn1 | 2.24 |
| F2 | 0.85 | 0.550 0.796 0.100 | 0.56 | K2 | 2.10 |
| F15 | 0.85 | 0.400 0.981 0.871 | 0.56 | Rb2 | 2.21 |
| F8 | 0.85 | 0.000 0.315 0.100 | 0.57 | Rb1 | 2.23 |
| F5 | 0.85 | 0.225 0.111 0.143 | 0.56 | Sn2 | 2.35 |
| F12 | 0.85 | 0.700 0.778 0.829 | 0.53 | Sn1 | 2.42 |
| F14 | 0.85 | 0.225 0.648 0.429 | 0.56 | Sn4 | 2.25 |
| F10 | 0.85 | 0.375 0.611 0.157 | 0.52 | Sn5 | 2.30 |
| F11 | 0.85 | 0.675 0.148 0.443 | 0.55 | Sn3 | 2.17 |
| F18 | 0.85 | 0.900 0.463 0.871 | 0.54 | Sn6 | 2.20 |
| F17 | 0.85 | 0.000 0.796 0.129 | 0.55 | K2 | 2.15 |
| F6 | 0.85 | 0.925 0.852 0.343 | 0.57 | Sn4 | 2.28 |
| F16 | 0.85 | 0.550 0.407 0.114 | 0.55 | K2 | 2.17 |
| F13 | 0.85 | 0.175 0.407 0.657 | 0.55 | Sn3 | 2.29 |
| F4 | 0.85 | 0.075 0.907 0.629 | 0.54 | Sn4 | 2.29 |
| F3 | 0.85 | 0.875 0.352 0.357 | 0.53 | Sn3 | 2.23 |
| Sn2 | 0.67 | 0.325 0.333 0.357 | 1.44 | Ag1 | 2.01 |
| Sn1 | 0.67 | 0.600 0.907 0.600 | 1.49 | Ag2 | 1.87 |
| Sn5 | 0.66 | 0.525 0.926 0.357 | 1.43 | Ag2 | 1.92 |
| Sn6 | 0.66 | 0.425 0.481 0.614 | 1.39 | Ag1 | 1.86 |
| Ag1 | 0.62 | 0.500 0.519 0.486 | 0.53 | F14 | 2.16 |
| Ag2 | 0.62 | 0.325 0.926 0.486 | 0.52 | F14 | 2.23 |
| Sn3 | 0.62 | 0.050 0.056 0.400 | 1.43 | Ag2 | 2.06 |
| Sn4 | 0.61 | 0.850 0.611 0.571 | 1.43 | Ag1 | 1.96 |

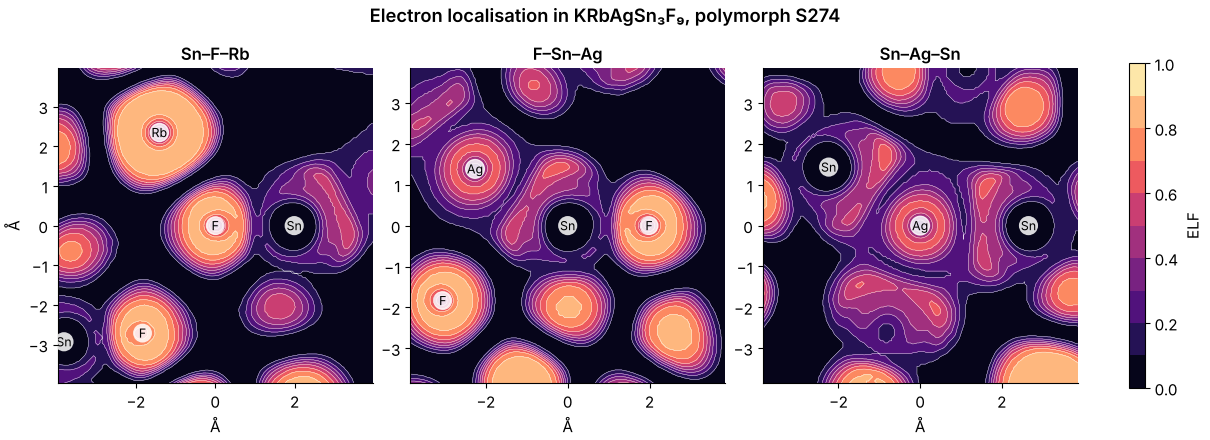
The electron localisation function of the valence electrons in planes through Sn–F–Rb, F–Sn–Ag and Sn–Ag–Sn. Atoms within 0.35 Å of a plane are labelled, and values inside their cores mean nothing. Any specks or ragged edges where the density is low are numerical noise.

VASP averages an electron's electrostatic energy in the smooth density over a small sphere round each nucleus. Between atoms of one element, a lower energy tends to bind the core electrons more tightly. It isn't a core level, which also feels exchange and correlation, and the true shape of the atom's own shells inside its sphere. So calculated core levels can split by more or less. These are VASP's values in eV, with the atoms in order of atomic number.

```
 average (electrostatic) potential at core
       1-120.1783       2-120.1154       3-120.1584       4-120.1437       5-120.1745
       6-120.1538       7-120.1708       8-120.1283       9-120.2383      10-120.2255
      11-120.2254      12-120.1757      13-120.1638      14-120.2323      15-119.9650
      16-120.0239      17-120.0477      18-120.0291      19 -82.8808      20 -82.8512
      21 -57.5828      22 -57.5707      23 -97.1464      24 -97.1580      25 -83.8489
      26 -83.8525      27 -83.9999      28 -83.9862      29 -83.8613      30 -83.8820
```

| Site | Energy at the core (eV) | Below the element's mean (eV) | Madelung potential of the Bader charges (V) | Of the nominal charges (V) |
| --- | --- | --- | --- | --- |
| K1 | -82.881 | +0.01 | -11.72 | -15.74 |
| K2 | -82.851 | -0.01 | -11.74 | -15.76 |
| Rb1 | -57.583 | +0.01 | -10.97 | -14.64 |
| Rb2 | -57.571 | -0.01 | -10.93 | -14.59 |
| Ag1 | -97.146 | -0.01 | +3.99 | +2.03 |
| Ag2 | -97.158 | +0.01 | +4.07 | +2.06 |
| Sn1 | -83.849 | -0.06 | -15.93 | -18.14 |
| Sn2 | -83.853 | -0.05 | -15.95 | -18.22 |
| Sn3 | -84.000 | +0.09 | -12.09 | -12.20 |
| Sn4 | -83.986 | +0.08 | -12.10 | -12.24 |
| Sn5 | -83.861 | -0.04 | -16.02 | -18.26 |
| Sn6 | -83.882 | -0.02 | -15.96 | -18.29 |
| F1 | -120.178 | +0.04 | +5.35 | +4.67 |
| F2 | -120.115 | -0.03 | +5.26 | +4.62 |
| F3 | -120.158 | +0.02 | +9.91 | +13.65 |
| F4 | -120.144 | 0.00 | +9.87 | +13.65 |
| F5 | -120.174 | +0.03 | +7.79 | +8.44 |
| F6 | -120.154 | +0.01 | +9.45 | +12.92 |
| F7 | -120.171 | +0.03 | +5.54 | +5.08 |
| F8 | -120.128 | -0.01 | +5.28 | +4.71 |
| F9 | -120.238 | +0.10 | +7.82 | +8.73 |
| F10 | -120.225 | +0.08 | +7.80 | +8.68 |
| F11 | -120.225 | +0.08 | +10.46 | +16.26 |
| F12 | -120.176 | +0.03 | +7.81 | +8.46 |
| F13 | -120.164 | +0.02 | +9.49 | +12.99 |
| F14 | -120.232 | +0.09 | +10.42 | +16.23 |
| F15 | -119.965 | -0.18 | +5.46 | +4.89 |
| F16 | -120.024 | -0.12 | +5.52 | +4.91 |
| F17 | -120.048 | -0.09 | +5.65 | +5.12 |
| F18 | -120.029 | -0.11 | +5.39 | +4.77 |

The Madelung potentials are Ewald sums over point charges at the other nuclei. A higher one binds electrons more tightly, but it leaves out the atom's own charge and the shapes of its neighbours, so it need not follow small shifts. Their energy, E = ½ Σ qV, is -4.96 eV per atom with the Bader charges and -6.84 with the nominal ones.

## Thermal expansion and heat capacity of polymorph S274

The phonons here are calculated in the learned interatomic potential that was used for the structure search.

A harmonic crystal doesn't expand. A real one does because its frequencies change with strain, so that straining it can lower the phonons' free energy at the cost of some elastic energy. Two routes are taken. The first expands to first order about the static structure, which gives every direction. The second finds the least of the free energy over several volumes, which also gives the bulk modulus against temperature, but it keeps the static shape of the cell at each volume. Neither includes the change of frequency that the phonons' own amplitudes bring.

### Polymorph S274

The structure (P1, 30 atoms) was taken from DFT and relaxed again in the learned potential, since phonons need a structure at rest in the forces that are used. Its volume went from 18.336 to 18.490 Å³ per atom, a change of 0.8%, and the furthest that an atom moved within the cell was 0.080 Å. The conventional cell is then a = 6.149, b = 8.544 and c = 11.174 Å, with α = 78.8°, β = 74.7° and γ = 90.0°.

The force constants come from moving each of the 30 atoms of the primitive cell by ±0.02 Å along three axes, in a supercell of 2370 atoms whose shortest repeat is 36.8 Å. On a mesh of 12×8×6 wave vectors, which avoids Γ, the frequencies reach 17.04 THz and average 6.03 THz. The lowest is 0.08 THz, so none is imaginary.

The mesh's modes are spread as follows, per atom of the crystal. Each mode is divided among the elements by their shares of its kinetic energy.

| Frequency (THz) | All | F | K | Rb | Ag | Sn |
| --- | --- | --- | --- | --- | --- | --- |
| 0.00 to 0.57 | 0.0108 | 0.0026 | 0.0004 | 0.0010 | 0.0019 | 0.0049 |
| 0.57 to 1.14 | 0.1517 | 0.0562 | 0.0027 | 0.0089 | 0.0317 | 0.0524 |
| 1.14 to 1.70 | 0.2547 | 0.0729 | 0.0060 | 0.0240 | 0.0469 | 0.1049 |
| 1.70 to 2.27 | 0.2336 | 0.0787 | 0.0076 | 0.0386 | 0.0295 | 0.0792 |
| 2.27 to 2.84 | 0.2421 | 0.0929 | 0.0242 | 0.0575 | 0.0085 | 0.0590 |
| 2.84 to 3.41 | 0.2291 | 0.0954 | 0.0332 | 0.0346 | 0.0116 | 0.0543 |
| 3.41 to 3.98 | 0.1944 | 0.0739 | 0.0434 | 0.0116 | 0.0252 | 0.0404 |
| 3.98 to 4.54 | 0.1979 | 0.1111 | 0.0422 | 0.0112 | 0.0082 | 0.0252 |
| 4.54 to 5.11 | 0.2171 | 0.1288 | 0.0242 | 0.0078 | 0.0260 | 0.0304 |
| 5.11 to 5.68 | 0.1352 | 0.0994 | 0.0094 | 0.0018 | 0.0074 | 0.0172 |
| 5.68 to 6.25 | 0.0681 | 0.0618 | 0.0011 | 0.0002 | 0.0004 | 0.0045 |
| 6.25 to 6.82 | 0.1088 | 0.0943 | 0.0017 | 0.0008 | 0.0006 | 0.0114 |
| 6.82 to 7.39 | 0.1313 | 0.1110 | 0.0014 | 0.0008 | 0.0012 | 0.0169 |
| 7.39 to 7.95 | 0.0997 | 0.0901 | 0.0008 | 0.0005 | 0.0003 | 0.0080 |
| 7.95 to 8.52 | 0.0781 | 0.0646 | 0.0008 | 0.0003 | 0.0003 | 0.0121 |
| 8.52 to 9.09 | 0.0475 | 0.0404 | 0.0005 | 0.0004 | 0.0001 | 0.0061 |
| 9.66 to 10.23 | 0.0124 | 0.0119 | 0.0000 | 0.0000 | 0.0000 | 0.0004 |
| 10.23 to 10.79 | 0.0306 | 0.0291 | 0.0000 | 0.0000 | 0.0000 | 0.0014 |
| 10.79 to 11.36 | 0.0226 | 0.0210 | 0.0000 | 0.0000 | 0.0000 | 0.0015 |
| 11.36 to 11.93 | 0.0012 | 0.0011 | 0.0000 | 0.0000 | 0.0000 | 0.0001 |
| 11.93 to 12.50 | 0.0512 | 0.0473 | 0.0001 | 0.0000 | 0.0000 | 0.0037 |
| 12.50 to 13.07 | 0.0155 | 0.0142 | 0.0000 | 0.0000 | 0.0000 | 0.0013 |
| 13.63 to 14.20 | 0.0500 | 0.0436 | 0.0000 | 0.0000 | 0.0000 | 0.0064 |
| 14.20 to 14.77 | 0.1317 | 0.1146 | 0.0000 | 0.0000 | 0.0000 | 0.0171 |
| 14.77 to 15.34 | 0.1034 | 0.0889 | 0.0001 | 0.0000 | 0.0001 | 0.0143 |
| 15.34 to 15.91 | 0.0917 | 0.0782 | 0.0000 | 0.0000 | 0.0001 | 0.0133 |
| 15.91 to 16.48 | 0.0456 | 0.0388 | 0.0000 | 0.0000 | 0.0000 | 0.0068 |
| 16.48 to 17.04 | 0.0443 | 0.0374 | 0.0000 | 0.0000 | 0.0000 | 0.0069 |

#### Heat capacity and entropy

With x = hν/kT, a mode adds k·x²eˣ/(eˣ − 1)² to the heat capacity, k[x/(eˣ − 1) − ln(1 − e⁻ˣ)] to the entropy, and hν/2 + kT ln(1 − e⁻ˣ) to the free energy. These are averaged over the mesh, and given per atom. The mean square frequency is 58.01 THz², which corresponds to a Debye temperature of (h/k)·√(5⟨ν²⟩/3) = 472 K.

| T (K) | Free energy (meV) | Energy (meV) | Entropy (k) | Cv (k) | Cv (J/(g K)) |
| --- | --- | --- | --- | --- | --- |
| 0 | 37.41 | 37.41 | 0.0000 | 0.0000 | 0.0000 |
| 30 | 37.16 | 37.96 | 0.3077 | 0.5641 | 0.0926 |
| 40 | 36.81 | 38.55 | 0.5048 | 0.8145 | 0.1337 |
| 50 | 36.29 | 39.35 | 0.7112 | 1.0393 | 0.1707 |
| 75 | 34.20 | 42.10 | 1.2215 | 1.4805 | 0.2431 |
| 100 | 31.05 | 45.64 | 1.6921 | 1.7888 | 0.2937 |
| 125 | 26.94 | 49.74 | 2.1168 | 2.0154 | 0.3309 |
| 150 | 21.96 | 54.28 | 2.5003 | 2.1895 | 0.3595 |
| 200 | 9.71 | 64.28 | 3.1664 | 2.4347 | 0.3998 |
| 250 | −5.17 | 75.14 | 3.7278 | 2.5913 | 0.4255 |
| 300 | −22.30 | 86.54 | 4.2100 | 2.6943 | 0.4424 |
| 350 | −41.36 | 98.31 | 4.6309 | 2.7644 | 0.4539 |
| 400 | −62.14 | 110.33 | 5.0034 | 2.8136 | 0.4620 |
| 450 | −84.42 | 122.53 | 5.3370 | 2.8493 | 0.4679 |
| 500 | −108.08 | 134.87 | 5.6386 | 2.8759 | 0.4722 |
| 600 | −159.01 | 159.82 | 6.1664 | 2.9118 | 0.4781 |
| 700 | −214.14 | 185.02 | 6.6171 | 2.9343 | 0.4818 |
| 800 | −272.89 | 210.37 | 7.0100 | 2.9492 | 0.4843 |
| 900 | −334.82 | 235.83 | 7.3580 | 2.9596 | 0.4860 |
| 1000 | −399.60 | 261.37 | 7.6702 | 2.9671 | 0.4872 |

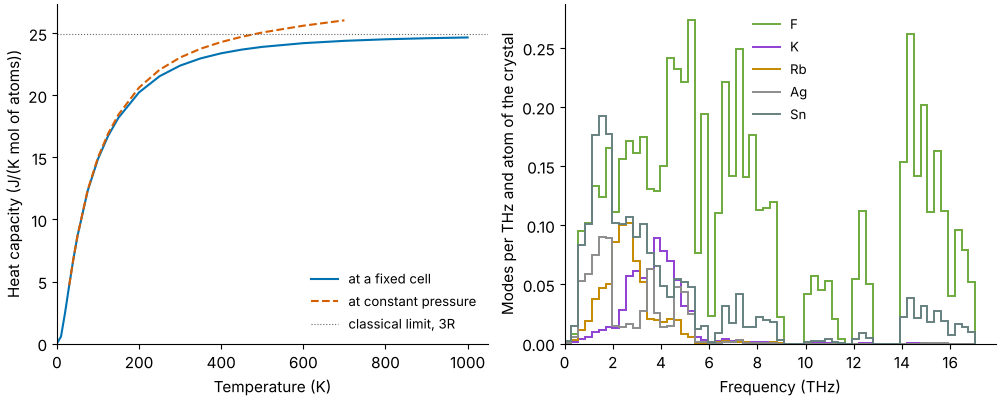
The lattice's heat capacity in S274 (left), and the density of the phonons from which it comes, divided among the elements by their shares of each mode's kinetic energy (right). The curve at constant pressure ends before the strain from warming passes 1.7% in the mean or 3% in one direction.

#### Stiffness

The cell was strained by ±0.6% in each of the six Voigt directions, with shears as engineering strains, and its atoms were relaxed each time. x, y and z are the Cartesian axes in which the conventional cell's unit vectors are a = (−1.000, 0.000, 0.000), b = (0.000, −1.000, 0.000), c = (−0.264, −0.194, 0.945). Stresses are in GPa, and positive in tension.

| Strain | xx | yy | zz | yz | xz | xy | Energy (meV/atom) | Largest shift (Å) |
| --- | --- | --- | --- | --- | --- | --- | --- | --- |
| +xx | 0.214 | 0.174 | 0.104 | 0.000 | −0.003 | 0.001 | 0.075 | 0.031 |
| −xx | −0.223 | −0.181 | −0.110 | 0.001 | 0.004 | 0.000 | 0.079 | 0.030 |
| +yy | 0.174 | 0.278 | 0.095 | −0.001 | −0.004 | 0.001 | 0.098 | 0.031 |
| −yy | −0.180 | −0.299 | −0.105 | 0.002 | 0.004 | −0.001 | 0.103 | 0.064 |
| +zz | 0.107 | 0.098 | 0.328 | −0.002 | 0.007 | −0.002 | 0.114 | 0.017 |
| −zz | −0.107 | −0.099 | −0.343 | 0.002 | −0.006 | 0.002 | 0.118 | 0.017 |
| +yz | 0.000 | −0.001 | −0.002 | 0.041 | 0.000 | −0.001 | 0.016 | 0.010 |
| −yz | −0.001 | 0.002 | 0.001 | −0.041 | 0.000 | 0.002 | 0.014 | 0.012 |
| +xz | −0.004 | −0.003 | 0.005 | 0.000 | 0.042 | 0.001 | 0.015 | 0.018 |
| −xz | 0.004 | 0.003 | −0.006 | 0.001 | −0.042 | 0.000 | 0.017 | 0.019 |
| +xy | −0.002 | −0.002 | −0.003 | −0.001 | 0.000 | 0.146 | 0.051 | 0.012 |
| −xy | −0.004 | −0.003 | 0.000 | 0.002 | −0.001 | −0.146 | 0.053 | 0.012 |

Each column of the stiffness is the difference between two such stresses over 0.012. So C₁₁ = (0.214 − (−0.223))/0.012 = 36.4 GPa. Making the matrix symmetric and giving it the relaxed structure's symmetry changes no entry by more than 0.2 GPa.

| C (GPa) | xx | yy | zz | yz | xz | xy |
| --- | --- | --- | --- | --- | --- | --- |
| xx | 36.4 | 29.5 | 17.8 | 0.0 | −0.6 | 0.1 |
| yy | 29.5 | 48.1 | 16.6 | −0.3 | −0.6 | 0.1 |
| zz | 17.8 | 16.6 | 55.9 | −0.3 | 1.0 | −0.2 |
| yz | 0.0 | −0.3 | −0.3 | 6.8 | −0.1 | −0.2 |
| xz | −0.6 | −0.6 | 1.0 | −0.1 | 7.0 | 0.1 |
| xy | 0.1 | 0.1 | −0.2 | −0.2 | 0.1 | 24.4 |

Its least eigenvalue is 6.8 GPa, so it resists every strain. Its inverse is the compliance S, and one over the sum of S's upper left nine entries is the static bulk modulus under even pressure, 29.3 GPa.

#### Grüneisen parameters

The force constants were calculated again in each of the twelve strained cells. A mode with eigenvector e and angular frequency ω then has γᵢ = −⟨e|∂D/∂εᵢ|e⟩/(2ω²) = −∂ln ω/∂εᵢ, where D is the dynamical matrix, and its volume parameter is the mean of γ along x, y and z. The optical modes at Γ are these. Modes within 0.005 THz share their mean. No separate long-range electric term is added to the phonons, so the splitting of longitudinal from transverse optical modes is missing at Γ and rough near it.

| Mode | THz | Mostly | γ xx | γ yy | γ zz | γ volume |
| --- | --- | --- | --- | --- | --- | --- |
| 4 | 0.57 | F 82% | 3.05 | −8.54 | 1.81 | −1.22 |
| 5 | 0.92 | Sn 56% | 2.18 | −0.11 | −1.56 | 0.17 |
| 6 | 1.04 | Sn 38% | 2.39 | 1.32 | −3.28 | 0.14 |
| 7 | 1.05 | Ag 35% | −0.56 | 0.40 | −0.35 | −0.17 |
| 8 | 1.22 | Sn 58% | 1.48 | 0.29 | 0.64 | 0.80 |
| 9 | 1.31 | F 63% | 2.18 | 5.44 | −0.82 | 2.27 |
| 10 | 1.49 | F 32% | 0.05 | 0.68 | 2.99 | 1.24 |
| 11 | 1.52 | F 30% | 0.86 | 3.04 | 1.81 | 1.90 |
| 12 | 1.54 | Sn 48% | 0.18 | −0.17 | 1.55 | 0.52 |
| 13 | 1.60 | Sn 48% | 0.26 | 0.36 | 0.01 | 0.21 |
| 14 | 1.69 | Ag 56% | 0.76 | 1.94 | −0.21 | 0.83 |
| 15 | 1.72 | F 39% | 1.03 | 3.39 | −0.65 | 1.26 |
| 16 | 1.82 | F 55% | 4.10 | 2.38 | 3.92 | 3.47 |
| 17 | 1.91 | Sn 42% | −0.07 | 1.35 | 1.20 | 0.83 |
| 18 | 2.02 | F 58% | 0.00 | 1.71 | 3.10 | 1.61 |
| 19 | 2.07 | F 62% | 1.45 | 1.29 | 1.85 | 1.53 |
| 20 | 2.23 | Rb 42% | 1.46 | 1.16 | 4.60 | 2.41 |
| 21 | 2.41 | F 45% | 0.99 | 0.13 | 2.72 | 1.28 |
| 22 | 2.56 | Rb 38% | 1.20 | 0.97 | 2.56 | 1.58 |
| 23 | 2.57 | Sn 49% | 1.33 | 1.87 | 0.82 | 1.34 |
| 24 | 2.61 | F 44% | 0.71 | 0.35 | 1.57 | 0.88 |
| 25 | 2.69 | Sn 38% | 1.56 | 0.90 | 0.91 | 1.12 |
| 26 | 2.79 | F 45% | 0.83 | 1.74 | 2.96 | 1.84 |
| 27 | 2.82 | Sn 43% | 1.48 | 1.43 | 1.18 | 1.36 |
| 28 | 2.91 | Rb 36% | 1.97 | 0.84 | 1.42 | 1.41 |
| 29 | 2.96 | F 45% | 0.92 | 1.27 | 1.64 | 1.28 |
| 30 | 3.03 | F 52% | 0.58 | −0.11 | 1.91 | 0.79 |
| 31 | 3.21 | F 49% | 1.18 | 1.67 | 1.38 | 1.41 |
| 32 | 3.28 | F 44% | 0.71 | 1.12 | 3.45 | 1.76 |
| 33 | 3.31 | F 46% | 1.28 | 1.63 | 1.23 | 1.38 |
| 34 | 3.38 | Rb 39% | 1.82 | 1.62 | 1.41 | 1.62 |
| 35 | 3.48 | F 44% | 1.46 | 0.98 | 2.12 | 1.52 |
| 36 | 3.55 | K 56% | 0.78 | 0.34 | 2.51 | 1.21 |
| 37 | 3.69 | F 56% | 1.61 | 1.56 | 1.80 | 1.66 |
| 38 | 3.75 | Ag 37% | 1.14 | 0.76 | 2.36 | 1.42 |
| 39 | 3.86 | F 36% | 1.82 | 1.79 | 2.03 | 1.88 |
| 40 | 3.93 | K 40% | 2.47 | 2.69 | 1.65 | 2.27 |
| 41 | 4.01 | F 46% | 2.50 | 1.81 | 2.78 | 2.36 |
| 42 | 4.12 | K 50% | 2.09 | 2.14 | 1.67 | 1.97 |
| 43 | 4.23 | F 74% | 1.40 | 1.67 | 2.58 | 1.88 |
| 44 | 4.32 | F 64% | 2.16 | 2.55 | 3.43 | 2.71 |
| 45 | 4.39 | F 64% | 2.14 | 3.00 | 2.26 | 2.47 |
| 46 | 4.47 | F 57% | 1.95 | 2.45 | 2.68 | 2.36 |
| 47 | 4.63 | Sn 39% | 1.72 | 4.82 | 1.38 | 2.64 |
| 48 | 4.67 | F 54% | 1.78 | 4.04 | 1.62 | 2.48 |
| 49 | 4.73 | Ag 51% | 1.12 | 1.98 | 2.85 | 1.98 |
| 50 | 4.92 | F 65% | 1.45 | 1.96 | 2.14 | 1.85 |
| 51 | 4.98 | F 80% | 1.09 | 1.71 | 1.55 | 1.45 |
| 52 | 5.06 | F 50% | 1.28 | 1.44 | 2.38 | 1.70 |
| 53 | 5.10 | F 60% | 2.04 | 2.44 | 2.18 | 2.22 |
| 54 | 5.19 | F 91% | −0.15 | 0.34 | 1.62 | 0.60 |
| 55 | 5.52 | F 78% | 0.48 | 2.87 | 0.03 | 1.13 |
| 56 | 5.56 | F 75% | 0.56 | 2.80 | 0.25 | 1.21 |
| 57 | 5.77 | F 92% | 0.13 | 0.22 | 0.06 | 0.13 |
| 58 | 5.79 | F 91% | 0.02 | 0.58 | 0.00 | 0.20 |
| 59 | 6.25 | F 91% | 1.41 | −0.10 | 0.92 | 0.74 |
| 60 | 6.40 | F 95% | 1.55 | 1.03 | 0.72 | 1.10 |
| 61 | 6.41 | F 95% | 1.30 | 0.54 | 0.99 | 0.94 |
| 62 | 6.56 | F 94% | 1.65 | 0.82 | 1.03 | 1.17 |
| 63 | 6.62 | F 77% | 0.17 | −0.14 | 0.49 | 0.17 |
| 64 | 7.11 | F 79% | 0.10 | −0.06 | 0.33 | 0.12 |
| 65 | 7.35 | F 80% | 1.21 | 0.86 | 0.66 | 0.91 |
| 66 | 7.38 | F 76% | 1.24 | 0.89 | 0.68 | 0.94 |
| 67 | 7.65 | F 97% | 0.76 | 1.66 | 0.34 | 0.92 |
| 68 | 7.68 | F 96% | 0.83 | 1.67 | 0.44 | 0.98 |
| 69 | 8.06 | F 79% | 0.59 | 1.58 | 0.42 | 0.86 |
| 70 | 8.28 | F 86% | 0.72 | 1.81 | 0.29 | 0.94 |
| 71 | 8.72 | F 86% | 0.92 | 2.43 | 0.23 | 1.19 |
| 72 | 8.76 | F 87% | 0.91 | 2.37 | 0.26 | 1.18 |
| 73 | 10.14 | F 96% | 0.48 | 0.44 | 0.69 | 0.53 |
| 74 | 10.18 | F 97% | 0.61 | 0.68 | 0.82 | 0.70 |
| 75 | 12.43 | F 92% | 0.37 | −0.60 | 0.66 | 0.14 |
| 76 | 12.60 | F 91% | 0.32 | −0.66 | 0.67 | 0.11 |
| 77 | 14.03 | F 87% | 0.45 | 0.34 | −0.01 | 0.26 |
| 78 | 14.19 | F 88% | 0.25 | 0.34 | 0.70 | 0.43 |
| 79 | 14.27 | F 86% | −0.39 | −0.83 | 0.55 | −0.22 |
| 80 | 14.40 | F 88% | 0.06 | 0.03 | 0.83 | 0.31 |
| 81 | 14.45 | F 87% | 0.23 | 0.34 | 0.80 | 0.46 |
| 82 | 14.62 | F 87% | 0.10 | 0.15 | 0.79 | 0.35 |
| 83 | 14.70 | F 86% | 0.20 | 0.19 | 0.33 | 0.24 |
| 84 | 14.77 | F 85% | −0.22 | −0.48 | 0.44 | −0.09 |
| 85 | 15.41 | F 85% | 0.03 | −0.10 | 0.42 | 0.12 |
| 86 | 15.42 | F 85% | 0.24 | 0.11 | 0.49 | 0.28 |
| 87 | 15.50 | F 85% | 0.20 | −0.01 | 0.60 | 0.26 |
| 88 | 15.67 | F 85% | 0.36 | 0.27 | 0.65 | 0.43 |
| 89 | 16.36 | F 85% | 0.16 | 0.06 | 0.46 | 0.23 |
| 90 | 16.77 | F 84% | 0.32 | 0.24 | 0.51 | 0.36 |

Over the whole mesh, with the branches numbered by frequency at each wave vector:

| Branch | Range (THz) | Mean γ | Its standard deviation | Heat capacity at 300 K (k) | Mostly |
| --- | --- | --- | --- | --- | --- |
| 1 | 0.08 to 0.85 | −0.01 | 0.84 | 0.996 | Sn 39% |
| 2 | 0.19 to 0.91 | 0.17 | 0.89 | 0.999 | F 40% |
| 3 | 0.34 to 0.99 | 0.16 | 0.81 | 0.998 | F 40% |
| 4 | 0.59 to 1.09 | 0.59 | 0.82 | 0.998 | F 36% |
| 5 | 0.73 to 1.22 | 0.98 | 0.61 | 0.997 | Sn 38% |
| 6 | 0.89 to 1.31 | 0.90 | 0.78 | 0.997 | Sn 39% |
| 7 | 1.07 to 1.42 | 0.84 | 0.59 | 0.997 | Sn 42% |
| 8 | 1.23 to 1.48 | 0.90 | 0.50 | 0.996 | Sn 43% |
| 9 | 1.30 to 1.53 | 0.94 | 0.50 | 0.996 | Sn 43% |
| 10 | 1.37 to 1.59 | 0.92 | 0.45 | 0.995 | Sn 43% |
| 11 | 1.44 to 1.67 | 1.04 | 0.43 | 0.995 | Sn 42% |
| 12 | 1.52 to 1.76 | 1.07 | 0.41 | 0.994 | Sn 39% |
| 13 | 1.57 to 1.82 | 1.18 | 0.40 | 0.994 | Sn 39% |
| 14 | 1.69 to 1.86 | 1.37 | 0.33 | 0.993 | Sn 36% |
| 15 | 1.74 to 1.92 | 1.51 | 0.38 | 0.993 | Sn 34% |
| 16 | 1.80 to 1.96 | 1.61 | 0.43 | 0.992 | F 37% |
| 17 | 1.89 to 2.11 | 1.78 | 0.37 | 0.992 | Sn 38% |
| 18 | 1.94 to 2.27 | 1.79 | 0.43 | 0.991 | Sn 39% |
| 19 | 2.05 to 2.34 | 1.75 | 0.34 | 0.990 | F 38% |
| 20 | 2.10 to 2.44 | 1.76 | 0.32 | 0.989 | F 39% |
| 21 | 2.24 to 2.51 | 1.56 | 0.28 | 0.988 | F 38% |
| 22 | 2.36 to 2.56 | 1.61 | 0.28 | 0.987 | F 35% |
| 23 | 2.44 to 2.62 | 1.52 | 0.33 | 0.986 | F 42% |
| 24 | 2.50 to 2.69 | 1.49 | 0.30 | 0.986 | F 44% |
| 25 | 2.57 to 2.82 | 1.60 | 0.24 | 0.985 | F 38% |
| 26 | 2.62 to 2.88 | 1.60 | 0.25 | 0.984 | F 37% |
| 27 | 2.68 to 3.00 | 1.54 | 0.25 | 0.983 | F 36% |
| 28 | 2.73 to 3.07 | 1.51 | 0.28 | 0.982 | F 35% |
| 29 | 2.85 to 3.17 | 1.46 | 0.35 | 0.981 | F 38% |
| 30 | 2.95 to 3.24 | 1.38 | 0.40 | 0.980 | F 43% |
| 31 | 3.01 to 3.29 | 1.34 | 0.42 | 0.979 | F 45% |
| 32 | 3.08 to 3.38 | 1.29 | 0.29 | 0.978 | F 43% |
| 33 | 3.15 to 3.41 | 1.37 | 0.25 | 0.977 | F 42% |
| 34 | 3.28 to 3.48 | 1.42 | 0.19 | 0.976 | F 44% |
| 35 | 3.36 to 3.56 | 1.49 | 0.21 | 0.975 | F 38% |
| 36 | 3.50 to 3.67 | 1.49 | 0.18 | 0.973 | F 35% |
| 37 | 3.55 to 3.80 | 1.59 | 0.16 | 0.972 | F 38% |
| 38 | 3.69 to 3.86 | 1.79 | 0.21 | 0.970 | F 37% |
| 39 | 3.76 to 4.01 | 1.84 | 0.22 | 0.969 | F 39% |
| 40 | 3.87 to 4.08 | 1.94 | 0.23 | 0.967 | F 42% |
| 41 | 4.00 to 4.16 | 1.91 | 0.24 | 0.965 | F 47% |
| 42 | 4.08 to 4.34 | 1.95 | 0.19 | 0.963 | F 47% |
| 43 | 4.20 to 4.47 | 2.00 | 0.18 | 0.961 | F 64% |
| 44 | 4.26 to 4.53 | 2.12 | 0.26 | 0.960 | F 64% |
| 45 | 4.37 to 4.58 | 2.09 | 0.26 | 0.958 | F 65% |
| 46 | 4.45 to 4.69 | 2.16 | 0.21 | 0.957 | F 62% |
| 47 | 4.55 to 4.73 | 2.34 | 0.25 | 0.955 | F 55% |
| 48 | 4.58 to 4.82 | 2.26 | 0.25 | 0.954 | F 58% |
| 49 | 4.64 to 4.91 | 2.14 | 0.19 | 0.952 | F 52% |
| 50 | 4.73 to 5.00 | 1.75 | 0.41 | 0.950 | F 60% |
| 51 | 4.90 to 5.07 | 1.65 | 0.31 | 0.948 | F 64% |
| 52 | 5.01 to 5.18 | 1.56 | 0.37 | 0.947 | F 68% |
| 53 | 5.08 to 5.23 | 1.47 | 0.36 | 0.945 | F 70% |
| 54 | 5.12 to 5.31 | 1.55 | 0.27 | 0.944 | F 69% |
| 55 | 5.20 to 5.60 | 1.46 | 0.34 | 0.941 | F 75% |
| 56 | 5.24 to 5.66 | 1.48 | 0.35 | 0.939 | F 77% |
| 57 | 5.75 to 5.84 | 0.19 | 0.06 | 0.932 | F 91% |
| 58 | 5.76 to 6.08 | 0.27 | 0.09 | 0.930 | F 91% |
| 59 | 6.23 to 6.81 | 0.60 | 0.16 | 0.915 | F 86% |
| 60 | 6.30 to 6.87 | 0.68 | 0.17 | 0.912 | F 87% |
| 61 | 6.46 to 6.99 | 0.73 | 0.30 | 0.909 | F 86% |
| 62 | 6.58 to 7.11 | 1.00 | 0.19 | 0.905 | F 89% |
| 63 | 6.67 to 7.29 | 0.79 | 0.22 | 0.902 | F 85% |
| 64 | 7.08 to 7.36 | 0.64 | 0.29 | 0.896 | F 83% |
| 65 | 7.26 to 7.43 | 0.91 | 0.08 | 0.893 | F 84% |
| 66 | 7.29 to 7.55 | 0.92 | 0.08 | 0.891 | F 85% |
| 67 | 7.51 to 7.89 | 0.92 | 0.05 | 0.883 | F 93% |
| 68 | 7.62 to 7.94 | 0.94 | 0.07 | 0.881 | F 93% |
| 69 | 7.86 to 8.29 | 0.93 | 0.03 | 0.873 | F 82% |
| 70 | 8.07 to 8.52 | 1.02 | 0.05 | 0.867 | F 83% |
| 71 | 8.31 to 8.76 | 1.12 | 0.05 | 0.859 | F 84% |
| 72 | 8.48 to 8.88 | 1.15 | 0.03 | 0.853 | F 85% |
| 73 | 10.14 to 11.10 | 0.38 | 0.16 | 0.793 | F 95% |
| 74 | 10.19 to 11.55 | 0.39 | 0.19 | 0.787 | F 94% |
| 75 | 12.00 to 12.45 | 0.25 | 0.09 | 0.733 | F 93% |
| 76 | 12.08 to 12.65 | 0.22 | 0.08 | 0.726 | F 92% |
| 77 | 13.93 to 14.20 | 0.29 | 0.06 | 0.667 | F 87% |
| 78 | 14.14 to 14.32 | 0.09 | 0.19 | 0.661 | F 87% |
| 79 | 14.21 to 14.41 | 0.12 | 0.15 | 0.659 | F 87% |
| 80 | 14.30 to 14.49 | 0.10 | 0.13 | 0.655 | F 87% |
| 81 | 14.44 to 14.85 | 0.33 | 0.05 | 0.645 | F 87% |
| 82 | 14.55 to 15.01 | 0.30 | 0.04 | 0.640 | F 87% |
| 83 | 14.65 to 15.11 | 0.25 | 0.06 | 0.636 | F 86% |
| 84 | 14.73 to 15.26 | 0.21 | 0.11 | 0.632 | F 86% |
| 85 | 15.19 to 15.44 | 0.25 | 0.07 | 0.620 | F 85% |
| 86 | 15.33 to 15.52 | 0.26 | 0.07 | 0.616 | F 85% |
| 87 | 15.56 to 15.97 | 0.37 | 0.06 | 0.607 | F 85% |
| 88 | 15.68 to 16.37 | 0.31 | 0.05 | 0.594 | F 85% |
| 89 | 16.25 to 16.77 | 0.29 | 0.04 | 0.579 | F 85% |
| 90 | 16.51 to 17.04 | 0.26 | 0.04 | 0.567 | F 84% |

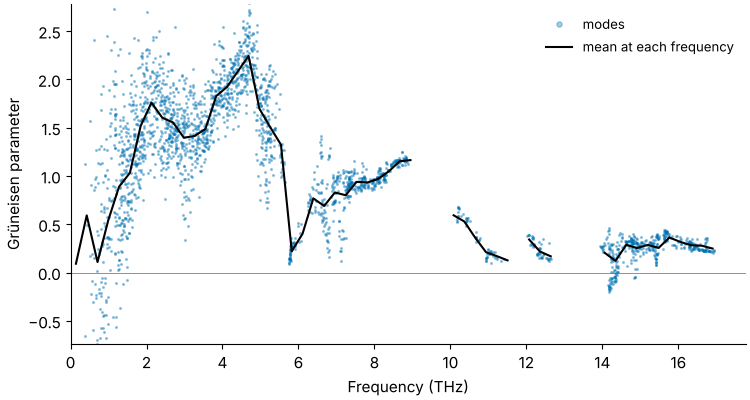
The volume Grüneisen parameters of 2,500 modes of S274 picked at random from the mesh, of which 18 lie outside the plot. A positive one softens as the crystal swells. Modes with a negative one hold 3.3% of the heat capacity at 300 K.

#### Expansion to first order

Warming at a fixed cell builds up a thermal pressure, positive in compression, whose slope with temperature is Σ c·γᵢ/V over the modes, where c is a mode's heat capacity. Letting the cell yield turns that into α = S·Σ c·γ/V. At 300 K, Cv = 2.6943 k per atom and V = 18.490 Å³ per atom, so Cv/V = 2.0119 MPa/K.

| Direction | γ, weighted by heat capacity | Thermal pressure's slope (MPa/K) | α (10⁻⁶/K) |
| --- | --- | --- | --- |
| xx | 1.023 | 2.059 | 16.07 |
| yy | 1.258 | 2.531 | 32.97 |
| zz | 1.216 | 2.447 | 28.51 |
| yz | −0.091 | −0.182 | −24.33 |
| xz | 0.039 | 0.079 | 11.10 |
| xy | −0.143 | −0.288 | −12.09 |

The first three add up to a volume coefficient of 77.6×10⁻⁶/K, and the shears are engineering strains. The tensor's principal values are 13.7, 18.4, 45.4×10⁻⁶/K. Zero-point motion alone swells the static cell by 0.87% in volume. The heat capacity at constant pressure adds T·V·α·C·α, which is 0.0784 k per atom at 300 K.

| T (K) | γ = αBV/Cv | α along a (10⁻⁶/K) | along b | along c | α volume | Volume over the static one (%) | Cp (J/(K mol of atoms)) |
| --- | --- | --- | --- | --- | --- | --- | --- |
| 30 | 1.074 | 6.32 | 4.74 | 5.28 | 15.45 | 0.881 | 4.693 |
| 40 | 1.179 | 7.45 | 8.78 | 9.21 | 24.49 | 0.901 | 6.782 |
| 50 | 1.237 | 8.60 | 12.50 | 12.63 | 32.79 | 0.930 | 8.662 |
| 75 | 1.281 | 10.87 | 19.89 | 18.47 | 48.36 | 1.033 | 12.375 |
| 100 | 1.272 | 12.34 | 24.71 | 21.75 | 58.02 | 1.166 | 14.997 |
| 125 | 1.248 | 13.35 | 27.72 | 23.78 | 64.15 | 1.320 | 16.945 |
| 150 | 1.223 | 14.09 | 29.60 | 25.19 | 68.25 | 1.486 | 18.459 |
| 200 | 1.179 | 15.08 | 31.58 | 27.03 | 73.18 | 1.840 | 20.632 |
| 250 | 1.149 | 15.68 | 32.49 | 28.15 | 75.91 | 2.214 | 22.066 |
| 300 | 1.129 | 16.07 | 32.97 | 28.88 | 77.55 | 2.598 | 23.053 |
| 350 | 1.115 | 16.33 | 33.24 | 29.37 | 78.61 | 2.988 | 23.765 |
| 400 | 1.106 | 16.51 | 33.42 | 29.71 | 79.33 | 3.383 | 24.301 |
| 450 | 1.099 | 16.64 | 33.53 | 29.95 | 79.84 | 3.781 | 24.724 |
| 500 | 1.094 | 16.74 | 33.61 | 30.14 | 80.22 | 4.182 | 25.070 |
| 600 | 1.087 | 16.87 | 33.71 | 30.38 | 80.72 | 4.986 | 25.617 |
| 700 | 1.083 | 16.95 | 33.77 | 30.54 | 81.02 | 5.795 | 26.050 |

Under 30 K the mesh is too coarse for the few modes that count. By 800 K the strain from warming has passed 1.7% in the mean or 3% in one direction, and a theory of first order gives no value.

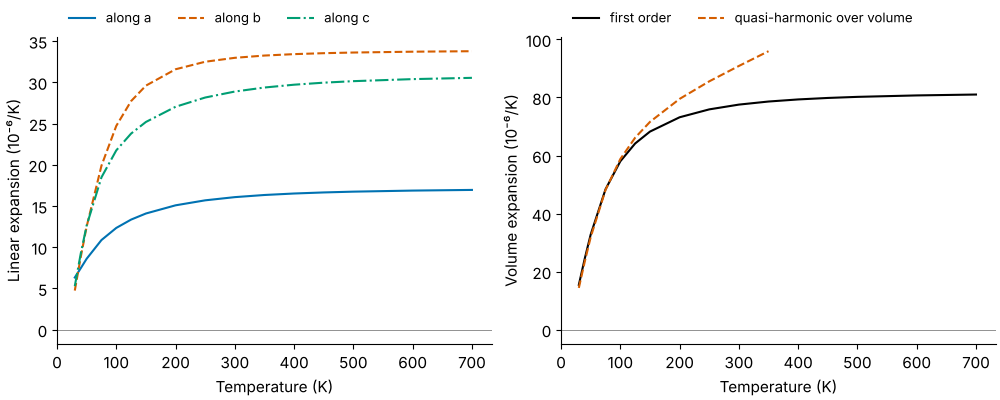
The coefficients of thermal expansion of S274, along the conventional cell's axes to first order (left) and of its volume (right). The first-order curves end before the strain from warming passes 1.7% in the mean or 3% in one direction. The quasi-harmonic curve ends where its least free energy leaves the volumes in the fit, or at 1,000 K.

#### The quasi-harmonic approximation over volume

At each of these volumes the cell's shape and the atoms were relaxed in the static potential, and the phonons were calculated again. Energies are in meV per atom, the static one being measured from the static minimum.

| Change (%) | Volume (Å³/atom) | Static energy | Static pressure (GPa) | Lowest mode (THz) | Mean (THz) | Phonons' free energy at 0 K | 300 K | 600 K | 900 K | In the fit |
| --- | --- | --- | --- | --- | --- | --- | --- | --- | --- | --- |
| −3.5 | 17.842 | 2.23 | 1.136 | 0.04 | 6.201 | 38.47 | −19.50 | −153.69 | −326.92 | yes |
| −2.0 | 18.120 | 0.71 | 0.623 | 0.08 | 6.126 | 38.00 | −20.64 | −155.85 | −330.12 | yes |
| −1.0 | 18.305 | 0.17 | 0.302 | 0.07 | 6.078 | 37.71 | −21.46 | −157.41 | −332.44 | yes |
| 0.0 | 18.490 | 0.00 | 0.000 | 0.09 | 6.031 | 37.41 | −22.30 | −159.01 | −334.82 | yes |
| 1.0 | 18.674 | 0.17 | −0.284 | 0.07 | 5.985 | 37.13 | −23.17 | −160.68 | −337.30 | yes |
| 2.0 | 18.859 | 0.65 | −0.550 | 0.07 | 5.940 | 36.85 | −24.04 | −162.35 | −339.80 | yes |
| 3.5 | 19.137 | 1.92 | −0.919 | 0.04 | 5.879 | 36.47 | −25.22 | −164.63 | −343.19 | yes |
| 5.0 | 19.414 | 3.80 | −1.247 | 0.06i | 5.811 | 36.05 | −26.94 | −167.99 | −348.20 | no |
| 7.0 | 19.784 | 4.17 | −1.445 | 0.13i | 5.808 | 36.03 | −27.44 | −169.03 | −349.77 | no |
| 9.5 | 20.246 | 8.75 | −1.710 | 0.12i | 5.750 | 35.67 | −29.60 | −173.32 | −356.20 | no |

Modes that are imaginary or under 0.1 THz are left out of the sums, and take their entropy with them. So the fit uses the longest run of volumes round the static one in which a real lowest mode keeps a third of its frequency, the share that is left out changes by under 0.05%, the cell relaxed, and the results lie on smooth curves.

The static energy is fitted by a third-order Birch–Murnaghan curve, which gives the calculated pressures within 0.01 GPa, and the phonons' free energy by a parabola, which misses it at 300 K by at most 0.058 meV per atom. Their sum F is least at the equilibrium volume. There B = V·∂²F/∂V², α = (∂s/∂V)/B with s the entropy, and Cp = Cv + T·V·B·α².

| T (K) | Volume (Å³/atom) | B (GPa) | α volume (10⁻⁶/K) | The same to first order | Cp (J/(K mol of atoms)) |
| --- | --- | --- | --- | --- | --- |
| 0 | 18.6464 | 28.8 | 0.0 | 0.0 | 0.000 |
| 50 | 18.6578 | 28.5 | 31.9 | 32.8 | 8.770 |
| 75 | 18.6765 | 28.1 | 48.1 | 48.4 | 12.482 |
| 100 | 18.7018 | 27.8 | 58.8 | 58.0 | 15.091 |
| 125 | 18.7312 | 27.4 | 66.1 | 64.2 | 17.028 |
| 150 | 18.7636 | 27.0 | 71.6 | 68.3 | 18.533 |
| 200 | 18.8348 | 26.2 | 79.5 | 73.2 | 20.701 |
| 250 | 18.9127 | 25.4 | 85.6 | 75.9 | 22.147 |
| 300 | 18.9962 | 24.6 | 90.9 | 77.6 | 23.162 |
| 350 | 19.0852 | 23.7 | 96.0 | 78.6 | 23.921 |

By 400 K the least free energy has left the volumes in the fit, and no value is given.

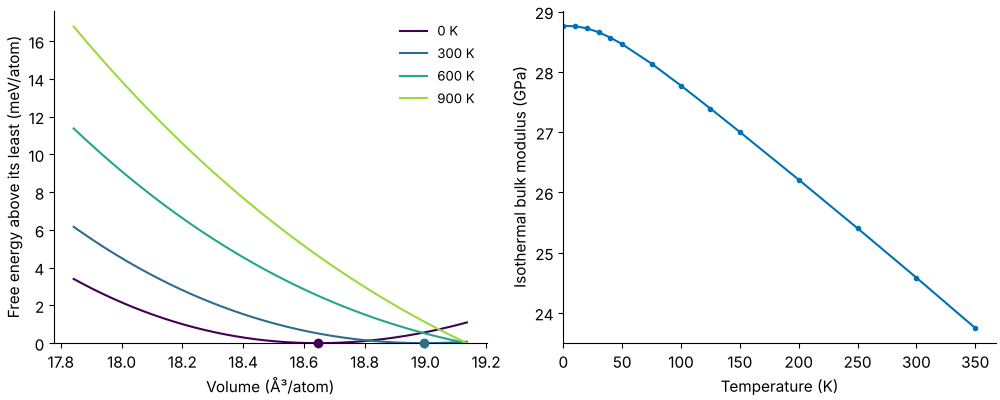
The fitted quasi-harmonic free energy of S274 against volume, each curve measured from its own lowest value, with a dot on each minimum that lies inside the range (left). The bulk modulus is the curvature at the minimum (right).

#### Error bars

A repeat of S274 in a supercell of 1050 atoms had atoms that moved by 0.16 Å under one sign of the yy strain and 0.05 Å under the other, and so fell into another minimum, so it gives no value, and the results are sensitive to those settings.

The fit over volume was repeated without an outer volume.

| Fit | B (GPa) | α volume (10⁻⁶/K) |
| --- | --- | --- |
| All volumes | 24.59 | 90.86 |
| Without the smallest | 25.87 | 83.70 |

| Value | Source | Arithmetic | Change |
| --- | --- | --- | --- |
| Volume expansion, first order (10⁻⁶/K) | the two theories | 90.86 − 77.55 | 13.31 |
| Volume expansion, quasi-harmonic over volume (10⁻⁶/K) | the two theories | 77.55 − 90.86 | −13.31 |
| Volume expansion, quasi-harmonic over volume (10⁻⁶/K) | the fit's range | 83.70 − 90.86 | −7.16 |
| Grüneisen parameter, αBV/Cv | the two theories | 13.31 × 0.0146, which is BV/Cv in 10⁶ K | 0.19 |
| Cp (J/(K mol of atoms)) | the expansion's bar | 2 × 13.31/77.55 × 0.65, which is Cp − Cv | 0.22 |
| Bulk modulus, quasi-harmonic over volume (GPa) | the fit's range | 25.87 − 24.59 | 1.28 |

A value's bar is the root of the sum of the squares of its changes, and at least one in the last place that is printed.

### The polymorph's values

| At 300 K | Value | Error bar | The bar covers |
| --- | --- | --- | --- |
| Volume expansion, first order (10⁻⁶/K) | 77.6 | ±13.3 | the two theories |
| Volume expansion, quasi-harmonic over volume (10⁻⁶/K) | 90.9 | ±15.1 | the two theories; the fit's range |
| Grüneisen parameter, αBV/Cv | 1.13 | ±0.19 | the two theories |
| Cp (J/(K mol of atoms)) | 23.05 | ±0.22 | the expansion's bar |
| Vibrational entropy (J/(K mol of atoms)) | 35.00 | not calculated | nothing |
| Static bulk modulus (GPa) | 29.3 | not calculated | nothing |
| Bulk modulus, quasi-harmonic over volume (GPa) | 24.6 | ±1.3 | the fit's range |
| Cp (J/(g K)) | 0.455 | ±0.004 | the expansion's bar |
| Debye temperature of the hot limit, from the mean square frequency (K) | 472 | not calculated | nothing |

The linear expansion of S274 at 300 K, to first order and in 10⁻⁶/K, is:

| Run | Along a | Along b | Along c | Least principal value | Middle | Greatest |
| --- | --- | --- | --- | --- | --- | --- |
| Main | 16.1 | 33.0 | 28.9 | 13.7 | 18.4 | 45.4 |

As a test, six supercells were drawn from the harmonic phonons' own distribution of displacements, with zero-point motion. This is the rms force that the harmonic constants miss in them, as a share of the whole, at the first of 100, 300 and 600 K where it passes 40%. The test's supercell is smaller than the phonons', and has harmonic constants of its own. A large share need not shift an element's mean frequency much.

| T (K) | All atoms of S274 | F | K | Rb | Ag | Sn |
| --- | --- | --- | --- | --- | --- | --- |
| 300 | 52% | 55% | 74% | 42% | 44% | 47% |

No bar covers anharmonicity beyond the quasi-harmonic level or the functional's error. A repeat of S274 in a supercell of 1050 atoms had atoms that moved by 0.16 Å under one sign of the yy strain and 0.05 Å under the other, and so fell into another minimum, so it gives no value, and the results are sensitive to those settings. In S274 52% of the rms force at 300 K isn't harmonic, so its values at that temperature and above are rough. No separate long-range electric term is added to the phonons, so the splitting of longitudinal from transverse optical modes is missing at Γ and rough near it. Values above room temperature assume that the phase survives.



## Thermal conductivity of the lattice of polymorph S274

The phonons here are calculated in the learned interatomic potential that was used for the structure search.

Phonons carry heat in two ways. Each mode travels as a particle until it is scattered, which gives κ = Σ c·v·v·τ/V from its heat capacity c, group velocity v and lifetime τ. Where branches lie closer together than their widths, heat also passes between them like a wave. That second part, the coherence, comes from the terms of the Green–Kubo formula that join two different branches at one wave vector, each weighted by a Lorentzian of their difference in frequency with the sum of their widths. It is negligible in simple crystals, but its share grows with temperature, and it can dominate in large or soft cells. Both need the modes' widths, and so the cubic part of the energy.

### Polymorph S274

The structure (30 atoms in the primitive cell) is at rest in the potential, and its harmonic constants come from a supercell of 2370 atoms.

#### How anharmonic it is

Six supercells were drawn at each temperature from the harmonic phonons' own distribution of displacements, with zero-point motion and without modes under 0.3 THz. The measure is the rms of the force that the harmonic constants miss, over the rms of the whole force. The test's supercell is smaller than the phonons', and has harmonic constants of its own. Perturbation theory is taken here to be rough where that passes 0.4.

| T (K) | All atoms | F | K | Rb | Ag | Sn |
| --- | --- | --- | --- | --- | --- | --- |
| 100 | 0.281 | 0.285 | 0.353 | 0.273 | 0.243 | 0.275 |
| 300 | 0.520 | 0.550 | 0.740 | 0.416 | 0.442 | 0.469 |
| 600 | 0.626 | 0.653 | 0.815 | 0.551 | 0.538 | 0.551 |

#### Third-order force constants

Each atom of the primitive cell was moved by ±0.03 Å along each axis, together with each atom within 5.76 Å of it, in a supercell of 120 atoms. That took 46,080 supercells. From the force F on a third atom, Φ = −[F(+,+) − F(+,−) − F(−,+) + F(−,−)]/(4h²), where h is the step. The constants were kept for the 27,702 ordered sets of three atoms, the first in the primitive cell, that all lie within that range of one another. They should not depend on the order of the three, and averaging over the orders changed them by 0.81%. They should also sum to zero over any one atom, since moving the whole crystal costs nothing. The cut-off breaks that rule slightly, and restoring it changed them by 0.79%.

#### Widths

A mode decays into two others, or merges with one, at a rate given by the golden rule, and its width is that rate over 2π. The sum runs over a mesh of 192 wave vectors, of which 100 are distinct, with tetrahedra for the conservation of energy. Natural isotopes add a width that doesn't depend on temperature. Widths here are full widths in THz, and a lifetime is τ = 1/(2π × width). These are the optical modes at Γ. The rule fails for a mode that is wider than its frequency, and overstates the isotopes' width in a flat branch. No separate long-range electric term is added to the phonons, so the splitting of longitudinal from transverse optical modes is missing at Γ and rough near it.

| Mode | THz | Width at 100 K | 300 K | 600 K | From isotopes | Lifetime at 300 K (ps) |
| --- | --- | --- | --- | --- | --- | --- |
| 4 | 0.57 | 0.1358 | 0.4321 | overdamped | 0.0000 | 0.368 |
| 5 | 0.92 | 0.0247 | 0.0804 | 0.1621 | 0.0000 | 1.98 |
| 6 | 1.04 | 0.0338 | 0.1081 | 0.2177 | 0.0000 | 1.47 |
| 7 | 1.05 | 0.0180 | 0.0587 | 0.1187 | 0.0000 | 2.71 |
| 8 | 1.22 | 0.0257 | 0.0874 | 0.1773 | 0.0001 | 1.82 |
| 9 | 1.31 | 0.0821 | 0.2681 | 0.5411 | 0.0001 | 0.594 |
| 10 | 1.49 | 0.0614 | 0.2024 | 0.4089 | 0.0002 | 0.786 |
| 11 | 1.52 | 0.1131 | 0.3559 | 0.7157 | 0.0002 | 0.447 |
| 12 | 1.54 | 0.0621 | 0.1961 | 0.3943 | 0.0007 | 0.809 |
| 13 | 1.60 | 0.1575 | 0.4784 | 0.9583 | 0.0006 | 0.332 |
| 14 | 1.69 | 0.0808 | 0.2537 | 0.5100 | 0.0002 | 0.627 |
| 15 | 1.72 | 0.0914 | 0.2957 | 0.5963 | 0.0001 | 0.538 |
| 16 | 1.82 | 0.1378 | 0.4442 | 0.8956 | 0.0002 | 0.358 |
| 17 | 1.91 | 0.0861 | 0.2747 | 0.5533 | 0.0004 | 0.578 |
| 18 | 2.02 | 0.1141 | 0.3628 | 0.7305 | 0.0006 | 0.438 |
| 19 | 2.07 | 0.1176 | 0.3722 | 0.7490 | 0.0001 | 0.428 |
| 20 | 2.23 | 0.1367 | 0.4371 | 0.8805 | 0.0007 | 0.364 |
| 21 | 2.41 | 0.1378 | 0.4298 | 0.8639 | 0.0003 | 0.370 |
| 22 | 2.56 | 0.1023 | 0.3301 | 0.6659 | 0.0006 | 0.481 |
| 23 | 2.57 | 0.0675 | 0.2237 | 0.4531 | 0.0008 | 0.709 |
| 24 | 2.61 | 0.1062 | 0.3437 | 0.6936 | 0.0004 | 0.463 |
| 25 | 2.69 | 0.0882 | 0.2871 | 0.5803 | 0.0008 | 0.553 |
| 26 | 2.79 | 0.1536 | 0.5034 | 1.0169 | 0.0004 | 0.316 |
| 27 | 2.82 | 0.0677 | 0.2213 | 0.4473 | 0.0008 | 0.717 |
| 28 | 2.91 | 0.0995 | 0.3247 | 0.6564 | 0.0009 | 0.489 |
| 29 | 2.96 | 0.1362 | 0.4275 | 0.8598 | 0.0005 | 0.372 |
| 30 | 3.03 | 0.1060 | 0.3415 | 0.6891 | 0.0004 | 0.465 |
| 31 | 3.21 | 0.0900 | 0.2898 | 0.5848 | 0.0004 | 0.548 |
| 32 | 3.28 | 0.1084 | 0.3444 | 0.6939 | 0.0007 | 0.461 |
| 33 | 3.31 | 0.0989 | 0.3182 | 0.6420 | 0.0005 | 0.499 |
| 34 | 3.38 | 0.1319 | 0.4214 | 0.8496 | 0.0007 | 0.377 |
| 35 | 3.48 | 0.1311 | 0.4088 | 0.8221 | 0.0008 | 0.389 |
| 36 | 3.55 | 0.1455 | 0.4507 | 0.9057 | 0.0004 | 0.353 |
| 37 | 3.69 | 0.1026 | 0.3287 | 0.6633 | 0.0008 | 0.483 |
| 38 | 3.75 | 0.0954 | 0.2988 | 0.6012 | 0.0011 | 0.531 |
| 39 | 3.86 | 0.0922 | 0.2981 | 0.6025 | 0.0009 | 0.532 |
| 40 | 3.93 | 0.1208 | 0.3896 | 0.7875 | 0.0013 | 0.407 |
| 41 | 4.01 | 0.1477 | 0.4665 | 0.9408 | 0.0006 | 0.341 |
| 42 | 4.12 | 0.1326 | 0.4157 | 0.8374 | 0.0022 | 0.381 |
| 43 | 4.23 | 0.1217 | 0.3842 | 0.7754 | 0.0004 | 0.414 |
| 44 | 4.32 | 0.1324 | 0.4183 | 0.8428 | 0.0004 | 0.380 |
| 45 | 4.39 | 0.1351 | 0.4238 | 0.8542 | 0.0004 | 0.375 |
| 46 | 4.47 | 0.1521 | 0.4618 | 0.9268 | 0.0009 | 0.344 |
| 47 | 4.63 | 0.1218 | 0.3843 | 0.7770 | 0.0015 | 0.412 |
| 48 | 4.67 | 0.1296 | 0.4050 | 0.8167 | 0.0016 | 0.391 |
| 49 | 4.73 | 0.0790 | 0.2399 | 0.4818 | 0.0007 | 0.661 |
| 50 | 4.92 | 0.2124 | 0.6402 | 1.2841 | 0.0004 | 0.248 |
| 51 | 4.98 | 0.3179 | 0.9520 | 1.9068 | 0.0002 | 0.167 |
| 52 | 5.06 | 0.1681 | 0.5034 | 1.0090 | 0.0013 | 0.315 |
| 53 | 5.10 | 0.1631 | 0.5039 | 1.0149 | 0.0005 | 0.316 |
| 54 | 5.19 | 0.2682 | 0.7787 | 1.5533 | 0.0003 | 0.204 |
| 55 | 5.52 | 0.1971 | 0.6042 | 1.2171 | 0.0003 | 0.263 |
| 56 | 5.56 | 0.1923 | 0.5831 | 1.1722 | 0.0003 | 0.273 |
| 57 | 5.77 | 0.2638 | 0.7576 | 1.5094 | 0.0006 | 0.210 |
| 58 | 5.79 | 0.2012 | 0.6004 | 1.2019 | 0.0006 | 0.265 |
| 59 | 6.25 | 0.2402 | 0.6952 | 1.3896 | 0.0000 | 0.229 |
| 60 | 6.40 | 0.1900 | 0.5675 | 1.1395 | 0.0000 | 0.280 |
| 61 | 6.41 | 0.2033 | 0.5949 | 1.1909 | 0.0000 | 0.268 |
| 62 | 6.56 | 0.2091 | 0.6072 | 1.2154 | 0.0000 | 0.262 |
| 63 | 6.62 | 0.1632 | 0.4523 | 0.8977 | 0.0010 | 0.351 |
| 64 | 7.11 | 0.1461 | 0.3860 | 0.7625 | 0.0013 | 0.411 |
| 65 | 7.35 | 0.1513 | 0.4052 | 0.8037 | 0.0015 | 0.391 |
| 66 | 7.38 | 0.1427 | 0.3888 | 0.7741 | 0.0011 | 0.408 |
| 67 | 7.65 | 0.1752 | 0.5255 | 1.0598 | 0.0000 | 0.303 |
| 68 | 7.68 | 0.1898 | 0.5580 | 1.1220 | 0.0001 | 0.285 |
| 69 | 8.06 | 0.1923 | 0.5056 | 1.0007 | 0.0007 | 0.314 |
| 70 | 8.28 | 0.1556 | 0.4078 | 0.8066 | 0.0009 | 0.389 |
| 71 | 8.72 | 0.2353 | 0.6127 | 1.2108 | 0.0004 | 0.260 |
| 72 | 8.76 | 0.2122 | 0.5604 | 1.1100 | 0.0005 | 0.284 |
| 73 | 10.14 | 0.3553 | 0.9657 | 1.9202 | 0.0000 | 0.165 |
| 74 | 10.18 | 0.3896 | 1.0490 | 2.0826 | 0.0000 | 0.152 |
| 75 | 12.43 | 0.2317 | 0.5357 | 1.0389 | 0.0003 | 0.297 |
| 76 | 12.60 | 0.2480 | 0.5666 | 1.0961 | 0.0004 | 0.281 |
| 77 | 14.03 | 0.0476 | 0.1567 | 0.3185 | 0.0048 | 0.985 |
| 78 | 14.19 | 0.0794 | 0.1955 | 0.3830 | 0.0019 | 0.806 |
| 79 | 14.27 | 0.0351 | 0.1096 | 0.2216 | 0.0046 | 1.39 |
| 80 | 14.40 | 0.0785 | 0.1900 | 0.3718 | 0.0019 | 0.829 |
| 81 | 14.45 | 0.0748 | 0.1822 | 0.3565 | 0.0011 | 0.868 |
| 82 | 14.62 | 0.0640 | 0.1565 | 0.3060 | 0.0014 | 1.01 |
| 83 | 14.70 | 0.0439 | 0.1198 | 0.2376 | 0.0017 | 1.31 |
| 84 | 14.77 | 0.0367 | 0.1080 | 0.2166 | 0.0019 | 1.45 |
| 85 | 15.41 | 0.0693 | 0.1901 | 0.3763 | 0.0114 | 0.790 |
| 86 | 15.42 | 0.0808 | 0.2009 | 0.3922 | 0.0056 | 0.771 |
| 87 | 15.50 | 0.0944 | 0.2320 | 0.4522 | 0.0006 | 0.684 |
| 88 | 15.67 | 0.0967 | 0.2173 | 0.4171 | 0.0042 | 0.719 |
| 89 | 16.36 | 0.0961 | 0.2148 | 0.4107 | 0.0013 | 0.737 |
| 90 | 16.77 | 0.0991 | 0.2177 | 0.4149 | 0.0018 | 0.725 |

Over the whole mesh at 300 K, with the branches numbered by frequency and the means weighted by heat capacity:

| Branch | Mean THz | Heat capacity (kJ/(m³ K)) | Mean speed (km/s) | Mean width (THz) | Particle conductivity (mW/(m K)) |
| --- | --- | --- | --- | --- | --- |
| 1 | 0.67 | 24.7 | 0.743 | 0.1118 | 28.6 |
| 2 | 0.75 | 24.7 | 0.671 | 0.1567 | 19.8 |
| 3 | 0.84 | 24.7 | 0.563 | 0.1688 | 5.9 |
| 4 | 0.94 | 24.8 | 0.656 | 0.1440 | 9.4 |
| 5 | 1.09 | 24.8 | 0.632 | 0.1429 | 9.3 |
| 6 | 1.19 | 24.8 | 0.499 | 0.1302 | 4.6 |
| 7 | 1.27 | 24.8 | 0.481 | 0.1368 | 3.4 |
| 8 | 1.34 | 24.8 | 0.413 | 0.1564 | 2.0 |
| 9 | 1.42 | 24.8 | 0.438 | 0.1866 | 2.0 |
| 10 | 1.48 | 24.8 | 0.441 | 0.1883 | 2.2 |
| 11 | 1.55 | 24.8 | 0.413 | 0.2158 | 1.6 |
| 12 | 1.62 | 24.8 | 0.419 | 0.2142 | 1.7 |
| 13 | 1.69 | 24.7 | 0.463 | 0.2443 | 2.2 |
| 14 | 1.77 | 24.7 | 0.351 | 0.2481 | 1.0 |
| 15 | 1.83 | 24.7 | 0.323 | 0.2679 | 0.8 |
| 16 | 1.89 | 24.7 | 0.319 | 0.2934 | 0.9 |
| 17 | 1.98 | 24.7 | 0.316 | 0.2876 | 0.8 |
| 18 | 2.06 | 24.7 | 0.468 | 0.2901 | 1.9 |
| 19 | 2.19 | 24.6 | 0.480 | 0.3363 | 1.2 |
| 20 | 2.27 | 24.6 | 0.448 | 0.3451 | 1.0 |
| 21 | 2.37 | 24.6 | 0.512 | 0.3366 | 1.6 |
| 22 | 2.45 | 24.6 | 0.393 | 0.3303 | 0.9 |
| 23 | 2.53 | 24.6 | 0.338 | 0.3761 | 0.5 |
| 24 | 2.59 | 24.5 | 0.346 | 0.3936 | 0.5 |
| 25 | 2.67 | 24.5 | 0.345 | 0.3888 | 0.5 |
| 26 | 2.74 | 24.5 | 0.393 | 0.3881 | 0.7 |
| 27 | 2.82 | 24.5 | 0.445 | 0.3777 | 1.0 |
| 28 | 2.90 | 24.4 | 0.441 | 0.3635 | 1.0 |
| 29 | 2.98 | 24.4 | 0.416 | 0.3916 | 0.8 |
| 30 | 3.07 | 24.4 | 0.442 | 0.4133 | 0.8 |
| 31 | 3.16 | 24.4 | 0.489 | 0.4177 | 1.0 |
| 32 | 3.24 | 24.3 | 0.465 | 0.3824 | 1.0 |
| 33 | 3.32 | 24.3 | 0.396 | 0.3785 | 0.7 |
| 34 | 3.39 | 24.3 | 0.302 | 0.3714 | 0.4 |
| 35 | 3.48 | 24.3 | 0.301 | 0.3683 | 0.4 |
| 36 | 3.58 | 24.2 | 0.270 | 0.3335 | 0.4 |
| 37 | 3.68 | 24.2 | 0.370 | 0.3684 | 0.6 |
| 38 | 3.77 | 24.2 | 0.330 | 0.4330 | 0.4 |
| 39 | 3.88 | 24.1 | 0.365 | 0.4093 | 0.5 |
| 40 | 3.98 | 24.1 | 0.330 | 0.4166 | 0.4 |
| 41 | 4.08 | 24.0 | 0.291 | 0.4674 | 0.3 |
| 42 | 4.19 | 24.0 | 0.372 | 0.4589 | 0.5 |
| 43 | 4.31 | 23.9 | 0.386 | 0.4567 | 0.5 |
| 44 | 4.39 | 23.9 | 0.343 | 0.4676 | 0.4 |
| 45 | 4.47 | 23.9 | 0.289 | 0.4586 | 0.3 |
| 46 | 4.55 | 23.8 | 0.344 | 0.4422 | 0.4 |
| 47 | 4.64 | 23.8 | 0.288 | 0.4220 | 0.3 |
| 48 | 4.70 | 23.7 | 0.345 | 0.4431 | 0.5 |
| 49 | 4.79 | 23.7 | 0.356 | 0.4088 | 0.6 |
| 50 | 4.90 | 23.7 | 0.488 | 0.5517 | 1.0 |
| 51 | 5.00 | 23.6 | 0.253 | 0.6594 | 0.2 |
| 52 | 5.08 | 23.6 | 0.295 | 0.6107 | 0.3 |
| 53 | 5.15 | 23.5 | 0.247 | 0.5948 | 0.2 |
| 54 | 5.20 | 23.5 | 0.248 | 0.5580 | 0.2 |
| 55 | 5.36 | 23.4 | 0.589 | 0.5629 | 1.4 |
| 56 | 5.43 | 23.4 | 0.577 | 0.5877 | 1.0 |
| 57 | 5.78 | 23.2 | 0.094 | 0.7866 | 0.0 |
| 58 | 5.87 | 23.1 | 0.343 | 0.8478 | 0.2 |
| 59 | 6.49 | 22.8 | 0.793 | 0.5820 | 1.8 |
| 60 | 6.58 | 22.7 | 0.843 | 0.5359 | 2.2 |
| 61 | 6.74 | 22.6 | 0.640 | 0.5519 | 1.3 |
| 62 | 6.86 | 22.5 | 0.775 | 0.5371 | 1.9 |
| 63 | 6.99 | 22.4 | 0.938 | 0.5143 | 2.8 |
| 64 | 7.21 | 22.3 | 0.419 | 0.3713 | 0.9 |
| 65 | 7.33 | 22.2 | 0.312 | 0.4094 | 0.4 |
| 66 | 7.41 | 22.2 | 0.422 | 0.4244 | 0.7 |
| 67 | 7.68 | 22.0 | 0.513 | 0.5054 | 0.7 |
| 68 | 7.76 | 21.9 | 0.433 | 0.5188 | 0.5 |
| 69 | 8.05 | 21.7 | 0.602 | 0.4415 | 1.3 |
| 70 | 8.22 | 21.6 | 0.518 | 0.4583 | 1.0 |
| 71 | 8.52 | 21.4 | 0.589 | 0.4812 | 1.0 |
| 72 | 8.70 | 21.2 | 0.443 | 0.5266 | 0.5 |
| 73 | 10.55 | 19.7 | 1.408 | 0.7975 | 3.8 |
| 74 | 10.73 | 19.6 | 1.840 | 0.7750 | 7.2 |
| 75 | 12.24 | 18.3 | 0.650 | 0.5458 | 0.9 |
| 76 | 12.44 | 18.1 | 0.749 | 0.5946 | 1.2 |
| 77 | 14.05 | 16.6 | 0.303 | 0.1817 | 0.6 |
| 78 | 14.21 | 16.5 | 0.266 | 0.1572 | 0.6 |
| 79 | 14.28 | 16.4 | 0.277 | 0.1492 | 0.6 |
| 80 | 14.38 | 16.3 | 0.267 | 0.1519 | 0.6 |
| 81 | 14.66 | 16.0 | 0.458 | 0.2088 | 1.1 |
| 82 | 14.79 | 15.9 | 0.473 | 0.1847 | 1.3 |
| 83 | 14.89 | 15.8 | 0.524 | 0.1945 | 1.4 |
| 84 | 15.01 | 15.7 | 0.594 | 0.1980 | 1.8 |
| 85 | 15.33 | 15.4 | 0.308 | 0.1809 | 0.5 |
| 86 | 15.43 | 15.3 | 0.258 | 0.2155 | 0.3 |
| 87 | 15.68 | 15.1 | 0.539 | 0.2361 | 1.5 |
| 88 | 16.04 | 14.8 | 1.169 | 0.2304 | 6.6 |
| 89 | 16.43 | 14.4 | 0.690 | 0.2235 | 3.3 |
| 90 | 16.76 | 14.1 | 0.699 | 0.2218 | 2.1 |

The heat capacity comes to 2.01 MJ/(m³ K), and the last column to 0.175 W/(m K). The mean mode moves at 0.47 km/s and has a width of 0.38 THz, against a mean spacing between branches of 17.04/90 = 0.19 THz. Weighted by the particle conductivity, the median speed is 1.23 km/s, the median lifetime 0.94 ps and the median mean free path 0.98 nm.

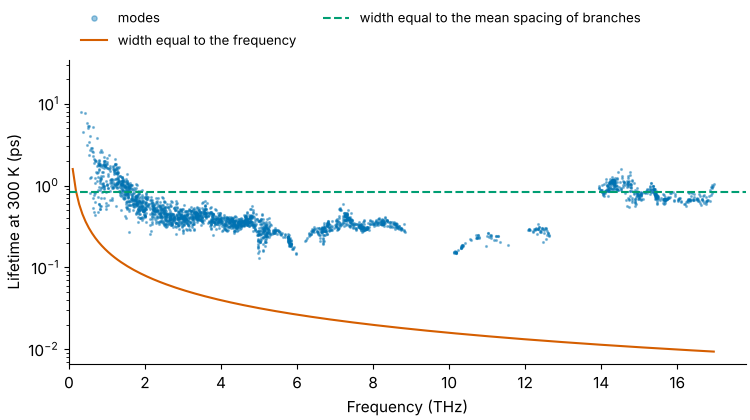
The lifetimes at 300 K of 2,500 modes of S274, picked at random from the mesh's distinct wave vectors. Modes below the dashed line overlap their neighbours, as do some above it where branches crowd. Below the solid line a mode would hardly oscillate, and none of those drawn lies there.

#### The conductivity

Conductivities are in W/(m K). x, y and z are the Cartesian axes in which the conventional cell's unit vectors are a = (−1.000, 0.000, 0.000), b = (0.000, −1.000, 0.000), c = (−0.264, −0.194, 0.945).

| T (K) | xx | yy | zz | yz | xz | xy | Mean as particles | Mean between branches | Mean in total | Width ÷ frequency, capped at 100%, mean by heat capacity |
| --- | --- | --- | --- | --- | --- | --- | --- | --- | --- | --- |
| 50 | 0.763 | 1.164 | 0.822 | 0.115 | 0.050 | −0.022 | 0.801 | 0.115 | 0.916 | 1.9% |
| 100 | 0.498 | 0.925 | 0.515 | 0.046 | 0.025 | −0.011 | 0.406 | 0.240 | 0.646 | 3.9% |
| 150 | 0.452 | 0.883 | 0.460 | 0.029 | 0.019 | −0.008 | 0.295 | 0.303 | 0.598 | 5.6% |
| 200 | 0.441 | 0.854 | 0.445 | 0.021 | 0.016 | −0.007 | 0.239 | 0.341 | 0.580 | 7.2% |
| 300 | 0.434 | 0.803 | 0.436 | 0.013 | 0.013 | −0.005 | 0.175 | 0.383 | 0.558 | 10.3% |
| 400 | 0.431 | 0.763 | 0.433 | 0.009 | 0.011 | −0.005 | 0.137 | 0.405 | 0.542 | 13.4% |
| 500 | 0.430 | 0.731 | 0.431 | 0.007 | 0.010 | −0.004 | 0.113 | 0.418 | 0.531 | 16.6% |
| 600 | 0.430 | 0.706 | 0.431 | 0.005 | 0.009 | −0.004 | 0.095 | 0.427 | 0.522 | 19.8% |
| 750 | 0.432 | 0.676 | 0.430 | 0.004 | 0.008 | −0.003 | 0.077 | 0.436 | 0.513 | 24.5% |
| 900 | 0.435 | 0.653 | 0.430 | 0.003 | 0.007 | −0.003 | 0.065 | 0.441 | 0.506 | 29.3% |

At 300 K the principal values are 0.421, 0.448 and 0.803, and the terms between branches give 69% of the mean. From 300 to 600 K the mean goes as T to the power −0.09, where particles with a classical heat capacity would give −1. The value at 50 K hangs on few modes, and is the least sure.

With the heat capacity C, the mean conductivity gives the diffusivity κ/C, which sets how fast a change of temperature spreads, and the effusivity √(κC), which sets how much heat a surface takes up.

| T (K) | κ (W/(m K)) | C (MJ/(m³ K)) | Diffusivity (mm²/s) | Effusivity (W √s/(m² K)) |
| --- | --- | --- | --- | --- |
| 100 | 0.646 | 1.34 | 0.484 | 930 |
| 300 | 0.558 | 2.01 | 0.277 | 1060 |
| 600 | 0.522 | 2.17 | 0.240 | 1070 |

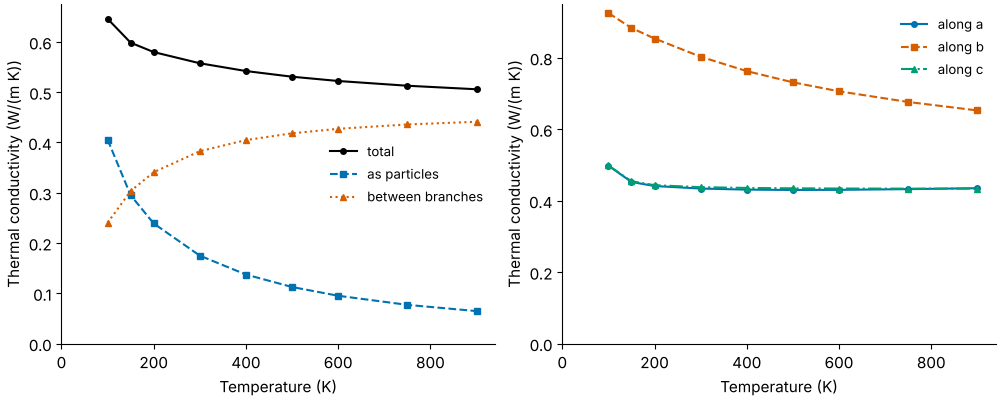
The lattice's thermal conductivity of S274, from the first run (on a mesh, with Lorentzian lines), as the mean over directions with its two parts (left), and in total along the conventional cell's axes (right).

#### Which phonons carry it

| Frequency (THz) | Particle conductivity at 300 K (mW/(m K)) |
| --- | --- |
| 0.00 to 0.85 | 59.9 |
| 0.85 to 1.70 | 31.6 |
| 1.70 to 2.55 | 11.7 |
| 2.55 to 3.40 | 8.4 |
| 3.40 to 4.25 | 3.8 |
| 4.25 to 5.11 | 4.3 |
| 5.11 to 5.96 | 3.0 |
| 5.96 to 6.81 | 6.2 |
| 6.81 to 7.66 | 6.3 |
| 7.66 to 8.51 | 3.5 |
| 8.51 to 9.36 | 1.2 |
| 9.36 to 10.21 | 0.0 |
| 10.21 to 11.06 | 10.1 |
| 11.06 to 11.91 | 0.8 |
| 11.91 to 12.76 | 2.1 |
| 12.76 to 13.62 | 0.0 |
| 13.62 to 14.47 | 2.3 |
| 14.47 to 15.32 | 5.9 |
| 15.32 to 16.17 | 6.7 |
| 16.17 to 17.02 | 7.4 |

| Mean free path up to (nm) | Share of the particle conductivity |
| --- | --- |
| 0.060 | 0.2% |
| 0.12 | 1.9% |
| 0.24 | 10.6% |
| 0.48 | 32.2% |
| 0.96 | 49.4% |
| 1.9 | 63.2% |
| 3.9 | 74.2% |
| 7.7 | 82.6% |
| 15 | 93.2% |

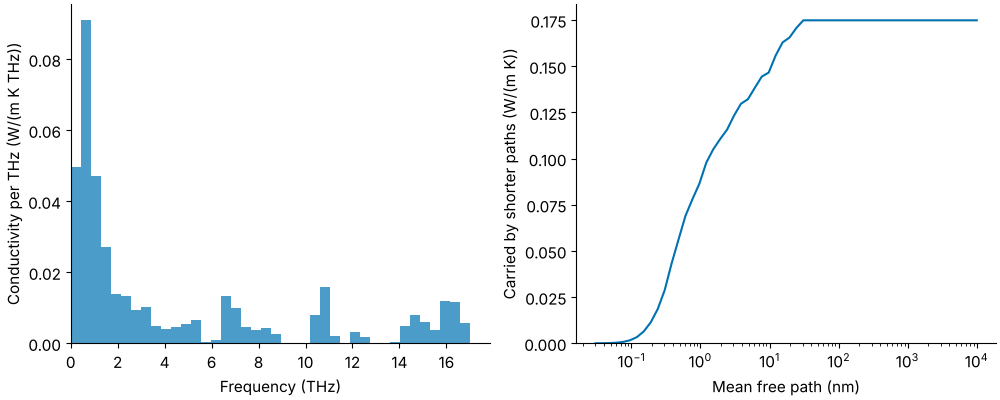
Which phonons of S274 carry the particle part of the conductivity at 300 K, by frequency (left) and accumulated over mean free path (right). Half of it comes from under 1.5 THz, and half from paths shorter than 0.98 nm.

Walls a distance L apart add a rate of about v/L to each mode. This is the mean conductivity with them, taking the terms between branches as unchanged, beside that of an isotopically pure crystal.

| T (K) | Large crystal | L = 10 nm | L = 30 nm | L = 100 nm | L = 1,000 nm | No isotopes |
| --- | --- | --- | --- | --- | --- | --- |
| 100 | 0.646 | 0.475 | 0.541 | 0.596 | 0.639 | 0.647 |
| 300 | 0.558 | 0.523 | 0.541 | 0.551 | 0.557 | 0.558 |
| 600 | 0.522 | 0.511 | 0.517 | 0.521 | 0.522 | 0.522 |

#### Convergence

At 300 K, as means over directions in W/(m K):

| Run | Wave vectors | Range of the constants (Å) | As particles | Between branches | Total |
| --- | --- | --- | --- | --- | --- |
| Main | 192 | 5.76 | 0.175 | 0.383 | 0.558 |
| Coarser mesh | 72 | 5.76 | 0.152 | 0.385 | 0.537 |
| Coarser mesh and shorter range | 72 | 4.72 | 0.156 | 0.384 | 0.540 |

The runs' differences give an error bar on the mean at 300 K. Where the finer mesh gives more, what a mesh misses is taken to go as its spacing.

| Source | Arithmetic | Change (W/(m K)) |
| --- | --- | --- |
| Mesh, carried on to an endless one | (0.558 − 0.537)/(∛(192/72) − 1) | 0.054 |
| Range of the constants | 0.540 − 0.537 | 0.003 |

The root of the sum of their squares is 0.054 W/(m K).

A finite mesh misses the longest sound waves, and relaxation times treat collisions that keep the crystal momentum as if they resisted the flow. Both tend to make the value too low, and leaving out four-phonon scattering and defects makes it too high.

### The polymorph's values

At 300 K the mean is 0.56 ± 0.05 W/(m K). That bar is the mean's alone, and covers the mesh and the range of the third-order constants, but those constants weren't tested against DFT for S274. It doesn't cover the harmonic supercell's size, four-phonon scattering, the shift of frequencies with temperature or defects, which may matter more.

At 300 K S274 conducts 0.434, 0.803 and 0.438 W/(m K) along its conventional axes a, b and c. Half of its particle part comes from mean free paths under 0.98 nm, and grains of 30 nm would bring the mean down to 0.541 W/(m K).

In S274 the modes' widths at 300 K average 10% of their frequencies, counting none as over 100%, and modes wider than their frequency hold 0.0% of the heat capacity. The theory takes the widths to be small, so the value is far rougher than its bar. In S274 52% of the rms force at 300 K isn't harmonic, so its values at that temperature and above are rough. No separate long-range electric term is added to the phonons, so the splitting of longitudinal from transverse optical modes is missing at Γ and rough near it. The values are for a perfect crystal, and assume that the phase survives at each temperature.

The terms between branches here have Lorentzian lines, which overstate the pairs of modes that lie far apart in frequency. A rough test took the modes as damped oscillators instead, with 16 wave vectors, a small supercell and the widths found before. At 300 K it lowers the mean conductivity of S274 by 7%, or 9% in the worst direction. So the values with Lorentzians are probably too high by about that much, which their bars don't cover.

Further known sources of error: the Lorentzian lines, which overstate the terms between branches.

## Powder patterns and thermal motion of polymorph S274

DFT here is VASP in r²SCAN+rVV10.

The phonons here are calculated in the learned interatomic potential that was used for the structure search.

A powder pattern is how a laboratory would recognise the phase. The lines' places follow from the cell by Bragg's law, λ = 2d sin θ, and their strengths from the structure factor F = Σ f·exp(−2π² g·U·g)·exp(2πi g·r), summed over the atoms. Here g is the reciprocal vector of length 1/d, r an atom's place, U its tensor of mean square displacements, and f its scattering strength. For X-rays f starts at the atomic number and falls with sin θ/λ, and for neutrons it's a fixed length, which doesn't grow with the atomic number. Both come from standard tables for neutral, natural atoms. The wavelength is set to λ = 1.5406 Å (copper Kα₁) throughout.

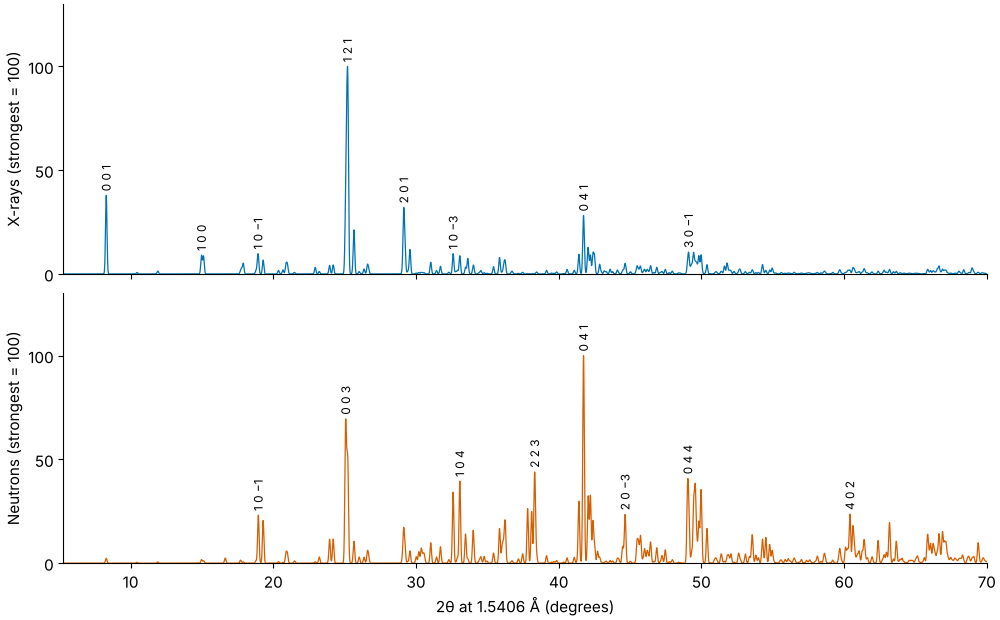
The calculated powder pattern of S274, for X-rays (top) and neutrons (bottom). Lines are given a full width of 0.12°, and some strong peaks are labelled, in the conventional cell of S274, by the reflection that adds the most at their top.

### Polymorph S274

DFT's static cell, in P1, has a = 6.092, b = 8.562 and c = 11.153 Å, with α = 78.7°, β = 74.9° and γ = 90.0°. The thermal strain comes from the learned potential's phonons in twelve strained cells. To first order it is the elastic compliance times Σ E·γ/V, where E is a mode's energy with its zero-point part, γ its Grüneisen tensor and V the volume. At 300 K that gives 0.55%, 1.04% and 1.00% along a, b and c. The cell then has a = 6.126, b = 8.652 and c = 11.265 Å, with α = 78.3°, β = 75.3° and γ = 90.2°, which is 2.6% larger in volume. The fractional coordinates are left as DFT's.

#### Thermal motion

An atom of mass m has U = Σ E·e·e*/(m·ω²), averaged over the mesh's wave vectors and summed over the branches, where E is a mode's energy with its zero-point part and e the atom's part of its eigenvector. These come from the learned potential's harmonic phonons, on a mesh of 12×8×6. A finite mesh misses a little of the longest waves' motion. At 300 K the distinct sites have the following, in Å², with B = 8π²U for the mean.

| Element and Wyckoff letter | x | y | z | Least U | Middle | Greatest | Mean U | B |
| --- | --- | --- | --- | --- | --- | --- | --- | --- |
| F a | 0.5704 | 0.4507 | 0.8671 | 0.0156 | 0.0218 | 0.0261 | 0.0212 | 1.67 |
| F a | 0.4913 | 0.1447 | 0.1050 | 0.0158 | 0.0222 | 0.0264 | 0.0215 | 1.69 |
| F a | 0.0531 | 0.6799 | 0.3499 | 0.0266 | 0.0520 | 0.0919 | 0.0568 | 4.49 |
| F a | 0.0126 | 0.1130 | 0.6185 | 0.0253 | 0.0514 | 0.0947 | 0.0572 | 4.51 |
| F a | 0.7026 | 0.8783 | 0.1866 | 0.0128 | 0.0311 | 0.0489 | 0.0309 | 2.44 |
| F a | 0.1519 | 0.1890 | 0.3364 | 0.0235 | 0.0551 | 0.1248 | 0.0678 | 5.36 |
| F a | 0.1131 | 0.9363 | 0.8532 | 0.0151 | 0.0226 | 0.0281 | 0.0220 | 1.73 |
| F a | 0.9463 | 0.6275 | 0.1108 | 0.0152 | 0.0224 | 0.0316 | 0.0231 | 1.82 |
| F a | 0.4315 | 0.7324 | 0.7671 | 0.0121 | 0.0347 | 0.0574 | 0.0347 | 2.74 |
| F a | 0.6347 | 0.3756 | 0.2027 | 0.0121 | 0.0347 | 0.0597 | 0.0355 | 2.80 |
| F a | 0.2851 | 0.8200 | 0.4918 | 0.0225 | 0.0363 | 0.1894 | 0.0827 | 6.53 |
| F a | 0.3579 | 0.2258 | 0.7831 | 0.0131 | 0.0307 | 0.0478 | 0.0305 | 2.41 |
| F a | 0.9143 | 0.6107 | 0.6335 | 0.0248 | 0.0546 | 0.1202 | 0.0665 | 5.25 |
| F a | 0.7811 | 0.3261 | 0.4778 | 0.0224 | 0.0362 | 0.2017 | 0.0868 | 6.85 |
| F a | 0.5716 | 0.9601 | 0.8641 | 0.0165 | 0.0242 | 0.0269 | 0.0225 | 1.78 |
| F a | 0.4905 | 0.6522 | 0.1046 | 0.0164 | 0.0241 | 0.0270 | 0.0225 | 1.78 |
| F a | 0.9486 | 0.1679 | 0.1094 | 0.0162 | 0.0244 | 0.0268 | 0.0225 | 1.77 |
| F a | 0.1178 | 0.4769 | 0.8657 | 0.0165 | 0.0256 | 0.0257 | 0.0226 | 1.78 |
| K a | 0.8149 | 0.6977 | 0.8833 | 0.0188 | 0.0211 | 0.0257 | 0.0219 | 1.73 |
| K a | 0.2447 | 0.4003 | 0.0897 | 0.0188 | 0.0210 | 0.0237 | 0.0212 | 1.67 |
| Rb a | 0.2121 | 0.9009 | 0.0933 | 0.0182 | 0.0196 | 0.0251 | 0.0210 | 1.66 |
| Rb a | 0.8522 | 0.2037 | 0.8727 | 0.0180 | 0.0196 | 0.0248 | 0.0208 | 1.64 |
| Ag a | 0.4319 | 0.5198 | 0.4859 | 0.0146 | 0.0252 | 0.0458 | 0.0286 | 2.25 |
| Ag a | 0.6381 | 0.0206 | 0.4840 | 0.0147 | 0.0259 | 0.0449 | 0.0285 | 2.25 |
| Sn a | 0.4117 | 0.0005 | 0.7257 | 0.0128 | 0.0134 | 0.0195 | 0.0152 | 1.20 |
| Sn a | 0.6528 | 0.6235 | 0.2425 | 0.0125 | 0.0134 | 0.0188 | 0.0149 | 1.18 |
| Sn a | 0.9593 | 0.8023 | 0.4906 | 0.0188 | 0.0250 | 0.0323 | 0.0254 | 2.00 |
| Sn a | 0.1071 | 0.3078 | 0.4789 | 0.0183 | 0.0243 | 0.0326 | 0.0251 | 1.98 |
| Sn a | 0.6496 | 0.1243 | 0.2420 | 0.0123 | 0.0139 | 0.0206 | 0.0156 | 1.23 |
| Sn a | 0.4116 | 0.5007 | 0.7297 | 0.0122 | 0.0138 | 0.0201 | 0.0154 | 1.22 |

| T (K) | Mean U of F | Mean U of K | Mean U of Rb | Mean U of Ag | Mean U of Sn |
| --- | --- | --- | --- | --- | --- |
| 0 | 0.0063 | 0.0040 | 0.0027 | 0.0027 | 0.0019 |
| 100 | 0.0150 | 0.0080 | 0.0074 | 0.0098 | 0.0065 |
| 200 | 0.0275 | 0.0146 | 0.0141 | 0.0191 | 0.0125 |
| 300 | 0.0404 | 0.0215 | 0.0209 | 0.0285 | 0.0186 |
| 400 | 0.0535 | 0.0285 | 0.0278 | 0.0380 | 0.0247 |
| 600 | 0.0798 | 0.0426 | 0.0415 | 0.0569 | 0.0370 |
| 900 | 0.1194 | 0.0637 | 0.0622 | 0.0853 | 0.0555 |

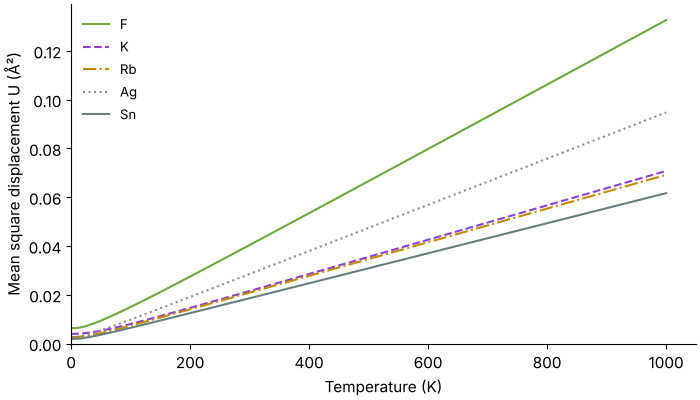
The harmonic mean square displacement along one direction in S274, averaged over directions and over each element's atoms. What remains at 0 K is zero-point motion.

#### The strongest X-ray line, worked through

For 1 −2 0, d = 3.5389 Å, so 2θ = 25.14° and sin θ/λ = 0.1413 per Å. Each element's sum is over its atoms in the calculated cell of 30, and holds their phases and thermal factors.

| Element | f (electrons) | Sum, real part | Imaginary part |
| --- | --- | --- | --- |
| F | 7.70 | 2.228 | −4.711 |
| K | 15.51 | −1.757 | 0.802 |
| Rb | 32.06 | −1.733 | 0.848 |
| Ag | 41.67 | −1.511 | 0.035 |
| Sn | 43.84 | −4.793 | 2.970 |

Adding f times each sum gives |F| = 364.6 electrons. The line's strength is |F|² times the number of equivalent reflections, 2, times the Lorentz and polarisation factor (1 + cos²2θ)/(sin²θ·cos θ) = 39.3. Neutrons have the same form without the factor 1 + cos²2θ.

#### Lines

From 2θ = 3.1° to 70°, 318 distinct reflections reach 1% of the strongest for X-rays or for neutrons. These are the 150 strongest. Reflections that overlap are listed apart.

| h k l | d (Å) | 2θ (°) | Equivalents | X-ray F (electrons) | X-ray strength (strongest = 100) | Neutron F (fm) | Neutron strength (strongest = 100) |
| --- | --- | --- | --- | --- | --- | --- | --- |
| 0 0 1 | 10.6515 | 8.29 | 2 | 94.4 | 64.6 | 4.2 | 3.0 |
| 1 0 0 | 5.9138 | 14.97 | 2 | 83.1 | 15.2 | 6.4 | 2.1 |
| 1 0 1 | 5.8589 | 15.11 | 2 | 82.2 | 14.6 | 5.4 | 1.5 |
| 1 −1 0 | 4.9847 | 17.78 | 2 | 49.4 | 3.8 | 1.9 | 0.1 |
| 1 1 1 | 4.9524 | 17.90 | 2 | 75.3 | 8.6 | 4.5 | 0.7 |
| 1 −1 1 | 4.6910 | 18.90 | 2 | 77.8 | 8.2 | 4.9 | 0.8 |
| 1 0 −1 | 4.6786 | 18.95 | 2 | 88.3 | 10.6 | 29.6 | 28.3 |
| 1 0 2 | 4.5981 | 19.29 | 2 | 93.4 | 11.4 | 28.6 | 25.6 |
| 0 2 1 | 4.2486 | 20.89 | 2 | 83.6 | 7.7 | 14.8 | 5.9 |
| 0 2 0 | 4.2294 | 20.99 | 2 | 82.4 | 7.4 | 14.2 | 5.4 |
| 1 1 −1 | 3.8737 | 22.94 | 2 | 76.4 | 5.3 | 6.1 | 0.8 |
| 0 2 2 | 3.7133 | 23.95 | 2 | 92.0 | 7.0 | 26.5 | 14.4 |
| 0 2 −1 | 3.6752 | 24.20 | 2 | 95.3 | 7.4 | 26.8 | 14.5 |
| 0 0 3 | 3.5505 | 25.06 | 2 | 228.1 | 39.4 | 62.6 | 73.9 |
| 1 −2 0 | 3.5389 | 25.14 | 2 | 364.6 | 100.0 | 44.9 | 37.9 |
| 1 2 1 | 3.5275 | 25.23 | 2 | 364.7 | 99.3 | 45.1 | 37.9 |
| 1 0 −2 | 3.5267 | 25.23 | 2 | 214.2 | 34.3 | 26.6 | 13.2 |
| −1 1 2 | 3.4766 | 25.60 | 2 | 77.9 | 4.4 | 8.7 | 1.4 |
| 1 0 3 | 3.4691 | 25.66 | 2 | 216.2 | 33.7 | 26.1 | 12.3 |
| 1 1 3 | 3.4217 | 26.02 | 2 | 52.7 | 1.9 | 14.6 | 3.7 |
| −1 2 1 | 3.3783 | 26.36 | 2 | 76.8 | 4.0 | 14.4 | 3.5 |
| 2 0 1 | 3.0623 | 29.14 | 2 | 298.1 | 48.9 | 36.7 | 19.1 |
| 0 2 3 | 3.0532 | 29.23 | 2 | 196.8 | 21.2 | 22.5 | 7.1 |
| 0 2 −2 | 3.0179 | 29.58 | 2 | 194.4 | 20.1 | 23.1 | 7.3 |
| −1 2 2 | 2.9745 | 30.02 | 2 | 39.6 | 0.8 | 17.0 | 3.9 |
| 2 0 0 | 2.9569 | 30.20 | 2 | 49.6 | 1.3 | 22.8 | 6.9 |
| 1 2 −1 | 2.9418 | 30.36 | 2 | 34.6 | 0.6 | 17.9 | 4.2 |
| 1 2 3 | 2.9401 | 30.38 | 2 | 37.5 | 0.7 | 19.1 | 4.8 |
| 2 0 2 | 2.9295 | 30.49 | 2 | 38.2 | 0.7 | 18.5 | 4.4 |
| 1 −2 2 | 2.9212 | 30.58 | 2 | 40.6 | 0.8 | 18.8 | 4.6 |
| 2 1 1 | 2.8796 | 31.03 | 2 | 89.2 | 3.8 | 19.4 | 4.7 |
| 2 −1 1 | 2.8793 | 31.03 | 2 | 107.6 | 5.6 | 23.2 | 6.8 |
| 2 1 2 | 2.8191 | 31.72 | 2 | 111.9 | 5.7 | 26.0 | 8.2 |
| 1 0 −3 | 2.7446 | 32.60 | 2 | 181.5 | 14.2 | 59.0 | 40.0 |
| 1 0 4 | 2.7065 | 33.07 | 2 | 188.9 | 15.0 | 66.2 | 49.0 |
| 2 0 −1 | 2.6751 | 33.47 | 2 | 115.9 | 5.5 | 39.9 | 17.4 |
| 0 0 4 | 2.6629 | 33.63 | 2 | 178.0 | 12.8 | 15.2 | 2.5 |
| 2 0 3 | 2.6348 | 34.00 | 2 | 96.5 | 3.7 | 37.4 | 14.8 |
| −2 1 1 | 2.6315 | 34.04 | 2 | 105.9 | 4.4 | 24.6 | 6.4 |
| −1 3 1 | 2.5775 | 34.78 | 2 | 51.9 | 1.0 | 19.9 | 4.0 |
| −1 2 3 | 2.5314 | 35.43 | 2 | 129.1 | 6.0 | 24.9 | 6.1 |
| 1 2 −2 | 2.5032 | 35.84 | 2 | 127.2 | 5.7 | 24.1 | 5.6 |
| 0 2 4 | 2.5027 | 35.85 | 2 | 86.5 | 2.6 | 34.9 | 11.7 |
| 1 2 4 | 2.5016 | 35.87 | 2 | 125.2 | 5.5 | 19.5 | 3.6 |
| 1 3 0 | 2.4895 | 36.05 | 2 | 47.0 | 0.8 | 26.7 | 6.8 |
| 1 −3 1 | 2.4851 | 36.11 | 2 | 45.5 | 0.7 | 23.9 | 5.4 |
| 1 −2 3 | 2.4822 | 36.16 | 2 | 125.8 | 5.5 | 19.3 | 3.5 |
| 2 1 −1 | 2.4767 | 36.24 | 2 | 110.1 | 4.2 | 22.8 | 4.9 |
| 0 2 −3 | 2.4755 | 36.26 | 2 | 88.8 | 2.7 | 34.7 | 11.4 |
| 1 3 3 | 2.3979 | 37.48 | 2 | 57.7 | 1.1 | 24.3 | 5.2 |
| −2 2 1 | 2.3767 | 37.82 | 2 | 26.1 | 0.2 | 61.2 | 32.7 |
| 2 2 0 | 2.3598 | 38.10 | 2 | 24.1 | 0.2 | 60.0 | 30.9 |
| 2 2 3 | 2.3486 | 38.29 | 2 | 22.1 | 0.1 | 61.1 | 31.9 |
| 2 −2 2 | 2.3455 | 38.35 | 2 | 19.1 | 0.1 | 60.0 | 30.6 |
| 2 0 −2 | 2.3393 | 38.45 | 2 | 29.6 | 0.3 | 22.2 | 4.2 |
| −2 2 2 | 2.1785 | 41.41 | 2 | 241.1 | 14.9 | 67.6 | 33.9 |
| 0 4 1 | 2.1627 | 41.73 | 2 | 387.3 | 37.7 | 116.9 | 100.0 |
| 2 2 −1 | 2.1604 | 41.78 | 2 | 237.3 | 14.1 | 67.9 | 33.7 |
| −1 2 4 | 2.1481 | 42.03 | 2 | 164.8 | 6.7 | 17.6 | 2.2 |
| 2 2 4 | 2.1461 | 42.07 | 2 | 248.7 | 15.3 | 72.6 | 38.0 |
| 2 −2 3 | 2.1388 | 42.22 | 2 | 250.9 | 15.4 | 74.9 | 40.2 |
| 0 0 5 | 2.1303 | 42.40 | 2 | 251.8 | 15.4 | 58.7 | 24.5 |
| 1 2 −3 | 2.1260 | 42.49 | 2 | 165.9 | 6.6 | 17.7 | 2.2 |
| 1 2 5 | 2.1247 | 42.51 | 2 | 181.8 | 8.0 | 22.7 | 3.7 |
| 0 4 2 | 2.1243 | 42.52 | 2 | 37.3 | 0.3 | 26.6 | 5.0 |
| 0 4 0 | 2.1147 | 42.72 | 2 | 28.9 | 0.2 | 31.8 | 7.1 |
| 1 −2 4 | 2.1080 | 42.87 | 2 | 182.5 | 7.9 | 22.3 | 3.5 |
| −1 4 1 | 2.0354 | 44.47 | 2 | 79.0 | 1.4 | 35.7 | 8.3 |
| 1 −4 0 | 2.0290 | 44.62 | 2 | 73.5 | 1.2 | 29.4 | 5.6 |
| 1 4 2 | 2.0289 | 44.63 | 2 | 76.3 | 1.3 | 29.8 | 5.8 |
| 2 0 −3 | 2.0271 | 44.67 | 2 | 153.2 | 5.1 | 43.3 | 12.1 |
| 1 4 1 | 2.0269 | 44.67 | 2 | 80.6 | 1.4 | 34.7 | 7.8 |
| 2 0 5 | 1.9922 | 45.49 | 2 | 170.8 | 6.0 | 44.2 | 12.3 |
| 3 −1 1 | 1.9881 | 45.59 | 2 | 117.6 | 2.8 | 41.8 | 11.0 |
| 2 3 0 | 1.9838 | 45.70 | 2 | 121.7 | 3.0 | 25.4 | 4.0 |
| 3 1 2 | 1.9820 | 45.74 | 2 | 140.2 | 4.0 | 46.6 | 13.5 |
| −1 4 2 | 1.9708 | 46.01 | 2 | 96.4 | 1.9 | 26.7 | 4.4 |
| 3 1 1 | 1.9702 | 46.03 | 2 | 79.5 | 1.3 | 24.7 | 3.8 |
| 3 −1 2 | 1.9639 | 46.19 | 2 | 122.5 | 3.0 | 31.4 | 6.0 |
| 1 4 3 | 1.9608 | 46.26 | 2 | 97.9 | 1.9 | 25.2 | 3.9 |
| 1 4 0 | 1.9555 | 46.40 | 2 | 100.3 | 2.0 | 28.6 | 5.0 |
| −2 2 3 | 1.9536 | 46.44 | 2 | 99.9 | 2.0 | 25.4 | 3.9 |
| 1 −4 1 | 1.9533 | 46.45 | 2 | 106.3 | 2.2 | 27.4 | 4.5 |
| 2 2 −2 | 1.9368 | 46.87 | 2 | 108.3 | 2.3 | 28.6 | 4.9 |
| −2 3 2 | 1.9366 | 46.88 | 2 | 128.3 | 3.2 | 26.9 | 4.3 |
| 2 2 5 | 1.9225 | 47.24 | 2 | 99.9 | 1.9 | 25.2 | 3.8 |
| 2 −2 4 | 1.9136 | 47.47 | 2 | 103.2 | 2.0 | 27.2 | 4.3 |
| 0 4 4 | 1.8566 | 49.02 | 2 | 174.1 | 5.3 | 79.6 | 35.1 |
| 1 0 −5 | 1.8559 | 49.05 | 2 | 116.9 | 2.4 | 31.9 | 5.6 |
| 3 0 −1 | 1.8538 | 49.10 | 2 | 211.6 | 7.8 | 55.0 | 16.7 |
| −1 4 3 | 1.8532 | 49.12 | 2 | 209.8 | 7.6 | 48.0 | 12.7 |
| 3 −2 1 | 1.8487 | 49.25 | 2 | 162.2 | 4.5 | 10.7 | 0.6 |
| 3 2 2 | 1.8438 | 49.39 | 2 | 159.6 | 4.4 | 11.1 | 0.7 |
| 1 4 4 | 1.8415 | 49.45 | 2 | 207.8 | 7.4 | 46.5 | 11.8 |
| −1 2 5 | 1.8412 | 49.46 | 2 | 214.0 | 7.8 | 64.8 | 22.9 |
| 0 4 −2 | 1.8376 | 49.57 | 2 | 172.6 | 5.1 | 78.5 | 33.5 |
| 1 0 6 | 1.8373 | 49.58 | 2 | 130.3 | 2.9 | 39.4 | 8.5 |
| 1 4 −1 | 1.8342 | 49.66 | 2 | 201.4 | 6.9 | 46.1 | 11.5 |
| 1 −4 2 | 1.8291 | 49.81 | 2 | 205.4 | 7.1 | 45.2 | 11.0 |
| 3 0 4 | 1.8286 | 49.83 | 2 | 211.0 | 7.5 | 49.8 | 13.4 |
| 1 2 −4 | 1.8241 | 49.96 | 2 | 209.6 | 7.3 | 64.7 | 22.5 |
| 1 2 6 | 1.8231 | 49.99 | 2 | 220.7 | 8.1 | 64.0 | 21.9 |
| 1 −2 5 | 1.8095 | 50.39 | 2 | 215.9 | 7.6 | 62.7 | 20.8 |
| 3 1 −1 | 1.7773 | 51.37 | 2 | 102.6 | 1.7 | 28.3 | 4.1 |
| 2 −4 0 | 1.7694 | 51.61 | 2 | 204.5 | 6.5 | 14.8 | 1.1 |
| 2 4 2 | 1.7638 | 51.79 | 2 | 203.4 | 6.4 | 15.0 | 1.1 |
| 3 −1 4 | 1.7549 | 52.07 | 2 | 121.8 | 2.3 | 33.1 | 5.5 |
| −2 2 4 | 1.7383 | 52.61 | 2 | 107.6 | 1.7 | 34.2 | 5.7 |
| 2 2 −3 | 1.7238 | 53.08 | 2 | 105.3 | 1.6 | 33.3 | 5.4 |
| −3 1 2 | 1.7151 | 53.37 | 2 | 86.4 | 1.1 | 27.9 | 3.8 |
| 2 2 6 | 1.7108 | 53.52 | 2 | 86.5 | 1.1 | 32.8 | 5.1 |
| 3 0 −2 | 1.7093 | 53.57 | 2 | 105.5 | 1.6 | 46.6 | 10.4 |
| −1 4 4 | 1.7087 | 53.59 | 2 | 94.7 | 1.3 | 28.1 | 3.8 |
| 2 −2 5 | 1.7021 | 53.82 | 2 | 79.3 | 0.9 | 30.3 | 4.4 |
| −2 4 2 | 1.6891 | 54.26 | 2 | 102.4 | 1.5 | 35.1 | 5.8 |
| 1 4 −2 | 1.6889 | 54.27 | 2 | 103.7 | 1.5 | 28.5 | 3.8 |
| 3 1 5 | 1.6874 | 54.32 | 2 | 108.2 | 1.6 | 30.8 | 4.4 |
| 1 −4 3 | 1.6823 | 54.50 | 2 | 100.3 | 1.4 | 29.1 | 3.9 |
| 3 0 5 | 1.6818 | 54.52 | 2 | 109.6 | 1.6 | 50.2 | 11.7 |
| 2 4 0 | 1.6746 | 54.77 | 2 | 101.6 | 1.4 | 35.8 | 5.9 |
| 2 4 4 | 1.6740 | 54.79 | 2 | 88.5 | 1.1 | 30.6 | 4.3 |
| 2 −4 2 | 1.6694 | 54.96 | 2 | 85.5 | 1.0 | 30.9 | 4.4 |
| −2 2 5 | 1.5476 | 59.70 | 2 | 120.7 | 1.6 | 39.9 | 6.4 |
| 0 2 7 | 1.5383 | 60.10 | 2 | 95.9 | 1.0 | 47.8 | 9.1 |
| 2 2 −4 | 1.5356 | 60.22 | 2 | 119.4 | 1.6 | 39.6 | 6.3 |
| 4 0 2 | 1.5311 | 60.41 | 2 | 163.4 | 2.9 | 85.5 | 29.0 |
| 0 4 6 | 1.5266 | 60.61 | 2 | 183.3 | 3.6 | 52.4 | 10.8 |
| 0 2 −6 | 1.5265 | 60.61 | 2 | 95.0 | 1.0 | 49.8 | 9.8 |
| 2 2 7 | 1.5243 | 60.71 | 2 | 130.5 | 1.8 | 41.6 | 6.8 |
| 4 0 1 | 1.5193 | 60.93 | 2 | 90.2 | 0.9 | 32.3 | 4.1 |
| 2 −2 6 | 1.5164 | 61.06 | 2 | 132.8 | 1.9 | 42.3 | 7.0 |
| 4 0 3 | 1.5118 | 61.26 | 2 | 108.9 | 1.2 | 40.6 | 6.4 |
| 0 4 −4 | 1.5090 | 61.39 | 2 | 177.2 | 3.3 | 53.2 | 10.9 |
| −2 4 4 | 1.4873 | 62.39 | 2 | 126.4 | 1.6 | 54.3 | 11.2 |
| 2 4 −2 | 1.4709 | 63.16 | 2 | 126.0 | 1.6 | 54.2 | 10.9 |
| 2 4 6 | 1.4700 | 63.20 | 2 | 140.0 | 1.9 | 58.1 | 12.5 |
| 2 −4 4 | 1.4606 | 63.66 | 2 | 143.2 | 2.0 | 59.2 | 12.9 |
| 3 0 −4 | 1.4175 | 65.83 | 2 | 123.9 | 1.4 | 48.3 | 8.2 |
| −3 4 2 | 1.4132 | 66.06 | 2 | 172.8 | 2.7 | 56.9 | 11.3 |
| 4 −2 3 | 1.4103 | 66.21 | 2 | 80.3 | 0.6 | 32.8 | 3.7 |
| 1 4 7 | 1.4072 | 66.38 | 2 | 120.5 | 1.3 | 35.4 | 4.3 |
| −1 6 1 | 1.4045 | 66.52 | 2 | 207.2 | 3.8 | 42.4 | 6.2 |
| 1 6 2 | 1.4024 | 66.63 | 2 | 207.1 | 3.8 | 43.0 | 6.4 |
| 3 4 0 | 1.4019 | 66.66 | 2 | 167.0 | 2.4 | 55.1 | 10.4 |
| 3 4 5 | 1.3977 | 66.89 | 2 | 175.7 | 2.7 | 56.5 | 10.9 |
| 3 −4 3 | 1.3951 | 67.03 | 2 | 173.8 | 2.6 | 56.5 | 10.9 |
| 1 −4 5 | 1.3934 | 67.12 | 2 | 122.1 | 1.3 | 33.3 | 3.8 |
| 3 0 7 | 1.3929 | 67.15 | 2 | 134.9 | 1.6 | 48.6 | 8.0 |
| 2 0 −6 | 1.3723 | 68.29 | 2 | 18.1 | 0.0 | 36.8 | 4.5 |
| 2 0 8 | 1.3533 | 69.39 | 2 | 58.5 | 0.3 | 52.3 | 8.9 |

### Limits

As a test, six supercells were drawn from the harmonic phonons' own distribution of displacements, with zero-point motion. This is the rms force that the harmonic constants miss in them, as a share of the whole, at the first of 100, 300 and 600 K where it passes 40%. The test's supercell is smaller than the phonons', and has harmonic constants of its own. A large share need not shift an element's mean frequency much.

| T (K) | All atoms of S274 | F | K | Rb | Ag | Sn |
| --- | --- | --- | --- | --- | --- | --- |
| 300 | 52% | 55% | 74% | 42% | 44% | 47% |

Texture, absorption, anomalous scattering and diffuse scattering are left out. In S274 52% of the rms force at 300 K isn't harmonic, so its values at that temperature and above are rough. No separate long-range electric term is added to the phonons, so the splitting of longitudinal from transverse optical modes is missing at Γ and rough near it.

## Local structure and the atoms' vibrations of polymorph S274

The phonons here are calculated in the learned interatomic potential that was used for the structure search.

Total scattering and X-ray absorption fine structure see distances between atoms, blurred by vibration. Neighbours tend to move together, so the blur is less than their separate motions would give. For two atoms joined by the unit vector d, the mean square relative displacement is σ² = d·U₁·d + d·U₂·d − 2⟨(d·u₁)(d·u₂)⟩, where U is an atom's own mean square displacement and the last term is summed over all the phonons with their phases.

### Polymorph S274

The phonons are the learned potential's, from a supercell of 2370 atoms and a mesh of 12×8×6 wave vectors. Distances are those of its static structure, with no thermal expansion.

#### Near contacts

Each row is a set of contacts that symmetry makes equal, in the first shell of its two elements. Two elements are listed if their shortest distance is within 1.25 times the larger of their nearest-neighbour distances. A shell ends at the widest gap in their distances that begins within 1.35 times the shortest. σ² is in Å². The last column is the share of the two atoms' separate motion at 300 K that their moving together removes.

| Pair | Length (Å) | In the primitive cell | σ² at 20 K | σ² at 100 K | σ² at 200 K | σ² at 300 K | σ² at 450 K | σ² at 600 K | Correlation |
| --- | --- | --- | --- | --- | --- | --- | --- | --- | --- |
| K–F | 2.644 | 1 | 0.0063 | 0.0079 | 0.0120 | 0.0168 | 0.0243 | 0.0321 | 56% |
| K–F | 2.660 | 1 | 0.0066 | 0.0084 | 0.0130 | 0.0183 | 0.0266 | 0.0351 | 54% |
| K–F | 2.667 | 1 | 0.0064 | 0.0082 | 0.0128 | 0.0181 | 0.0263 | 0.0346 | 53% |
| K–F | 2.681 | 1 | 0.0069 | 0.0088 | 0.0137 | 0.0193 | 0.0281 | 0.0371 | 52% |
| K–F | 2.685 | 1 | 0.0068 | 0.0090 | 0.0143 | 0.0203 | 0.0296 | 0.0391 | 51% |
| K–F | 2.691 | 1 | 0.0071 | 0.0092 | 0.0144 | 0.0204 | 0.0297 | 0.0393 | 52% |
| K–F | 2.693 | 1 | 0.0077 | 0.0099 | 0.0157 | 0.0223 | 0.0325 | 0.0430 | 55% |
| K–F | 2.720 | 1 | 0.0080 | 0.0105 | 0.0168 | 0.0240 | 0.0351 | 0.0464 | 50% |
| K–F | 2.728 | 1 | 0.0076 | 0.0106 | 0.0173 | 0.0248 | 0.0363 | 0.0480 | 45% |
| K–F | 2.743 | 1 | 0.0078 | 0.0112 | 0.0185 | 0.0265 | 0.0389 | 0.0515 | 44% |
| K–F | 2.794 | 1 | 0.0092 | 0.0131 | 0.0220 | 0.0317 | 0.0467 | 0.0618 | 34% |
| K–F | 2.860 | 1 | 0.0105 | 0.0164 | 0.0286 | 0.0416 | 0.0615 | 0.0816 | 24% |
| K–F | 2.897 | 1 | 0.0132 | 0.0275 | 0.0507 | 0.0748 | 0.1114 | 0.1481 | 12% |
| K–F | 2.918 | 1 | 0.0137 | 0.0293 | 0.0544 | 0.0803 | 0.1196 | 0.1590 | 10% |
| K–F | 2.932 | 1 | 0.0121 | 0.0221 | 0.0400 | 0.0587 | 0.0871 | 0.1158 | 17% |
| K–F | 2.940 | 1 | 0.0122 | 0.0229 | 0.0416 | 0.0610 | 0.0907 | 0.1205 | 15% |
| Rb–F | 2.735 | 1 | 0.0052 | 0.0067 | 0.0103 | 0.0145 | 0.0211 | 0.0278 | 63% |
| Rb–F | 2.736 | 1 | 0.0052 | 0.0067 | 0.0104 | 0.0146 | 0.0212 | 0.0280 | 63% |
| Rb–F | 2.737 | 1 | 0.0053 | 0.0068 | 0.0104 | 0.0147 | 0.0213 | 0.0281 | 62% |
| Rb–F | 2.749 | 1 | 0.0053 | 0.0070 | 0.0110 | 0.0155 | 0.0226 | 0.0298 | 61% |
| Rb–F | 2.801 | 1 | 0.0060 | 0.0082 | 0.0133 | 0.0189 | 0.0276 | 0.0365 | 54% |
| Rb–F | 2.806 | 1 | 0.0065 | 0.0087 | 0.0140 | 0.0200 | 0.0293 | 0.0387 | 58% |
| Rb–F | 2.807 | 1 | 0.0060 | 0.0083 | 0.0134 | 0.0192 | 0.0280 | 0.0370 | 54% |
| Rb–F | 2.826 | 1 | 0.0063 | 0.0091 | 0.0150 | 0.0215 | 0.0316 | 0.0417 | 53% |
| Rb–F | 2.843 | 1 | 0.0065 | 0.0095 | 0.0158 | 0.0228 | 0.0334 | 0.0443 | 49% |
| Rb–F | 2.855 | 1 | 0.0071 | 0.0101 | 0.0168 | 0.0241 | 0.0355 | 0.0470 | 53% |
| Rb–F | 2.862 | 1 | 0.0073 | 0.0103 | 0.0171 | 0.0247 | 0.0363 | 0.0481 | 47% |
| Rb–F | 2.899 | 1 | 0.0075 | 0.0112 | 0.0190 | 0.0274 | 0.0404 | 0.0535 | 42% |
| Rb–F | 2.954 | 1 | 0.0087 | 0.0144 | 0.0254 | 0.0370 | 0.0548 | 0.0727 | 36% |
| Rb–F | 2.972 | 1 | 0.0090 | 0.0154 | 0.0274 | 0.0400 | 0.0593 | 0.0787 | 32% |
| Rb–F | 3.016 | 1 | 0.0107 | 0.0214 | 0.0394 | 0.0580 | 0.0863 | 0.1148 | 25% |
| Rb–F | 3.032 | 1 | 0.0110 | 0.0223 | 0.0411 | 0.0606 | 0.0902 | 0.1200 | 23% |
| Ag–F | 2.697 | 1 | 0.0075 | 0.0166 | 0.0306 | 0.0450 | 0.0668 | 0.0887 | 38% |
| Ag–F | 2.717 | 1 | 0.0074 | 0.0162 | 0.0297 | 0.0437 | 0.0649 | 0.0863 | 39% |
| Ag–F | 2.758 | 1 | 0.0097 | 0.0186 | 0.0338 | 0.0496 | 0.0738 | 0.0980 | 38% |
| Ag–F | 2.771 | 1 | 0.0098 | 0.0188 | 0.0343 | 0.0504 | 0.0750 | 0.0996 | 36% |
| Sn–F | 1.972 | 1 | 0.0020 | 0.0021 | 0.0022 | 0.0025 | 0.0032 | 0.0039 | 94% |
| Sn–F | 1.973 | 1 | 0.0020 | 0.0020 | 0.0021 | 0.0024 | 0.0030 | 0.0038 | 92% |
| Sn–F | 1.973 | 1 | 0.0020 | 0.0021 | 0.0022 | 0.0025 | 0.0032 | 0.0039 | 94% |
| Sn–F | 1.976 | 1 | 0.0020 | 0.0020 | 0.0022 | 0.0025 | 0.0031 | 0.0038 | 92% |
| Sn–F | 1.980 | 1 | 0.0020 | 0.0021 | 0.0022 | 0.0025 | 0.0031 | 0.0039 | 92% |
| Sn–F | 1.981 | 1 | 0.0020 | 0.0021 | 0.0022 | 0.0025 | 0.0032 | 0.0039 | 92% |
| Sn–F | 1.987 | 1 | 0.0021 | 0.0021 | 0.0023 | 0.0026 | 0.0033 | 0.0041 | 93% |
| Sn–F | 1.990 | 1 | 0.0021 | 0.0021 | 0.0023 | 0.0027 | 0.0034 | 0.0042 | 93% |
| Sn–F | 1.992 | 1 | 0.0021 | 0.0022 | 0.0023 | 0.0027 | 0.0035 | 0.0043 | 95% |
| Sn–F | 1.992 | 1 | 0.0021 | 0.0021 | 0.0023 | 0.0027 | 0.0034 | 0.0042 | 93% |
| Sn–F | 1.994 | 1 | 0.0021 | 0.0022 | 0.0023 | 0.0027 | 0.0035 | 0.0043 | 95% |
| Sn–F | 1.995 | 1 | 0.0021 | 0.0022 | 0.0024 | 0.0028 | 0.0035 | 0.0044 | 95% |
| Sn–F | 1.997 | 1 | 0.0022 | 0.0022 | 0.0024 | 0.0028 | 0.0036 | 0.0045 | 95% |
| Sn–F | 1.997 | 1 | 0.0021 | 0.0022 | 0.0023 | 0.0027 | 0.0035 | 0.0043 | 92% |
| Sn–F | 2.082 | 1 | 0.0028 | 0.0031 | 0.0038 | 0.0049 | 0.0067 | 0.0086 | 82% |
| Sn–F | 2.083 | 1 | 0.0029 | 0.0031 | 0.0038 | 0.0049 | 0.0067 | 0.0086 | 82% |
| Sn–F | 2.106 | 1 | 0.0031 | 0.0035 | 0.0044 | 0.0057 | 0.0079 | 0.0103 | 78% |
| Sn–F | 2.106 | 1 | 0.0032 | 0.0035 | 0.0044 | 0.0057 | 0.0080 | 0.0103 | 79% |
| Sn–F | 2.289 | 1 | 0.0041 | 0.0054 | 0.0082 | 0.0114 | 0.0164 | 0.0215 | 59% |
| Sn–F | 2.290 | 1 | 0.0041 | 0.0054 | 0.0081 | 0.0112 | 0.0162 | 0.0213 | 59% |
| Sn–F | 2.341 | 1 | 0.0048 | 0.0067 | 0.0105 | 0.0149 | 0.0216 | 0.0285 | 49% |
| Sn–F | 2.346 | 1 | 0.0048 | 0.0067 | 0.0106 | 0.0150 | 0.0219 | 0.0288 | 48% |
| Ag–Sn | 2.652 | 1 | 0.0018 | 0.0024 | 0.0038 | 0.0055 | 0.0080 | 0.0106 | 81% |
| Ag–Sn | 2.656 | 1 | 0.0018 | 0.0024 | 0.0039 | 0.0056 | 0.0081 | 0.0108 | 81% |
| Ag–Sn | 2.663 | 1 | 0.0018 | 0.0025 | 0.0040 | 0.0057 | 0.0084 | 0.0111 | 79% |
| Ag–Sn | 2.666 | 1 | 0.0018 | 0.0025 | 0.0041 | 0.0058 | 0.0085 | 0.0113 | 80% |
| Ag–Sn | 2.704 | 1 | 0.0023 | 0.0034 | 0.0058 | 0.0084 | 0.0124 | 0.0164 | 82% |
| Ag–Sn | 2.705 | 1 | 0.0023 | 0.0034 | 0.0058 | 0.0084 | 0.0124 | 0.0165 | 81% |

Where a shell is narrow, a measurement sees its thermal σ² and the static variance of its lengths added together. By kind, and split at any gap of over 0.2 Å, these are:

| Pair | Contacts in the primitive cell | Mean length (Å) | Static variance (Å²) | Thermal σ² at 20 K (Å²) | At 300 K | Range of lengths (Å) | Range of σ² at 300 K |
| --- | --- | --- | --- | --- | --- | --- | --- |
| K–F | 16 | 2.766 | 0.0108 | 0.0089 | 0.0349 | 2.644 to 2.940 | 0.0168 to 0.0803 |
| Rb–F | 16 | 2.852 | 0.0091 | 0.0071 | 0.0271 | 2.735 to 3.032 | 0.0145 to 0.0606 |
| Ag–F | 4 | 2.736 | 0.0009 | 0.0086 | 0.0472 | 2.697 to 2.771 | 0.0437 to 0.0504 |
| Sn–F | 22 | 2.066 | 0.0159 | 0.0027 | 0.0050 | 1.972 to 2.346 | 0.0024 to 0.0150 |
| Ag–Sn | 6 | 2.674 | 0.0005 | 0.0020 | 0.0066 | 2.652 to 2.705 | 0.0055 to 0.0084 |

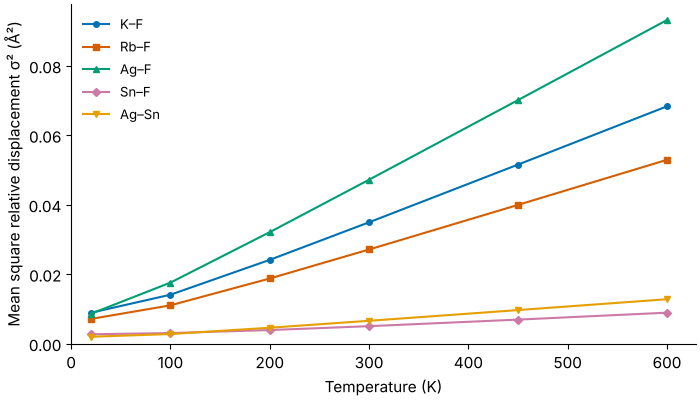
The mean σ² of each kind of near contact in S274. A stiff bond has a small value that rises slowly.

#### Pair distribution

Every pair within 13.5 Å adds a Gaussian of variance σ² at its distance. With ρᵢⱼ(r) the pairs of two elements per Å and per atom, each counted from both of its atoms, ρ the atoms per Å³ and w an element's weight, G(r) = Σ wᵢ·wⱼ·ρᵢⱼ(r)/(⟨w⟩²·r) − 4πr·ρ. Here ρ = 1/18.490. For X-rays w is taken as the atomic number, and for neutrons it is the natural element's scattering length in pymatgen's table. At 300 K, in 1/Å²:

| r (Å) | X-rays | neutrons |
| --- | --- | --- |
| 1.20 | −0.82 | −0.82 |
| 1.30 | −0.88 | −0.88 |
| 1.40 | −0.95 | −0.95 |
| 1.50 | −1.02 | −1.02 |
| 1.60 | −1.09 | −1.09 |
| 1.70 | −1.16 | −1.16 |
| 1.80 | −1.22 | −1.22 |
| 1.90 | −0.39 | −0.24 |
| 2.00 | 2.07 | 2.66 |
| 2.10 | −0.45 | −0.28 |
| 2.20 | −1.03 | −0.95 |
| 2.30 | −1.15 | −1.06 |
| 2.40 | −1.22 | −1.07 |
| 2.50 | −0.84 | −0.63 |
| 2.60 | 1.55 | 0.99 |
| 2.70 | 2.65 | 2.43 |
| 2.80 | 0.50 | 2.03 |
| 2.90 | −0.72 | 0.83 |
| 3.00 | −1.18 | −0.12 |
| 3.10 | −1.40 | −0.53 |
| 3.20 | −1.48 | −0.62 |
| 3.30 | −1.50 | −0.61 |
| 3.40 | −1.48 | −0.63 |
| 3.50 | −1.43 | −0.70 |
| 3.60 | −1.24 | −0.75 |
| 3.70 | −0.77 | −0.65 |
| 3.80 | 0.05 | −0.35 |
| 3.90 | 0.97 | 0.04 |
| 4.00 | 1.77 | 0.33 |
| 4.10 | 2.62 | 0.52 |
| 4.20 | 3.42 | 0.66 |
| 4.30 | 3.17 | 0.61 |
| 4.40 | 1.81 | 0.30 |
| 4.50 | 0.69 | 0.08 |
| 4.60 | 0.43 | 0.16 |
| 4.70 | 0.63 | 0.43 |
| 4.80 | 0.70 | 0.59 |
| 4.90 | 0.39 | 0.49 |
| 5.00 | −0.05 | 0.24 |
| 5.10 | −0.44 | 0.00 |
| 5.20 | −0.92 | −0.23 |
| 5.30 | −1.34 | −0.41 |
| 5.40 | −1.54 | −0.49 |
| 5.50 | −1.58 | −0.48 |
| 5.60 | −1.45 | −0.37 |
| 5.70 | −1.11 | −0.14 |
| 5.80 | −0.60 | 0.14 |
| 5.90 | −0.08 | 0.35 |
| 6.00 | 0.22 | 0.39 |
| 6.10 | 0.16 | 0.22 |
| 6.20 | −0.16 | −0.01 |
| 6.30 | −0.44 | −0.16 |
| 6.40 | −0.39 | −0.18 |
| 6.50 | 0.04 | −0.04 |
| 6.60 | 0.36 | 0.07 |
| 6.70 | 0.00 | −0.07 |
| 6.80 | −0.81 | −0.44 |
| 6.90 | −1.30 | −0.72 |
| 7.00 | −1.08 | −0.72 |
| 7.10 | −0.31 | −0.44 |
| 7.20 | 0.55 | −0.06 |
| 7.30 | 1.21 | 0.26 |
| 7.40 | 1.57 | 0.45 |
| 7.50 | 1.65 | 0.57 |
| 7.60 | 1.49 | 0.69 |
| 7.70 | 1.20 | 0.77 |
| 7.80 | 0.81 | 0.76 |
| 7.90 | 0.36 | 0.57 |
| 8.00 | −0.10 | 0.20 |

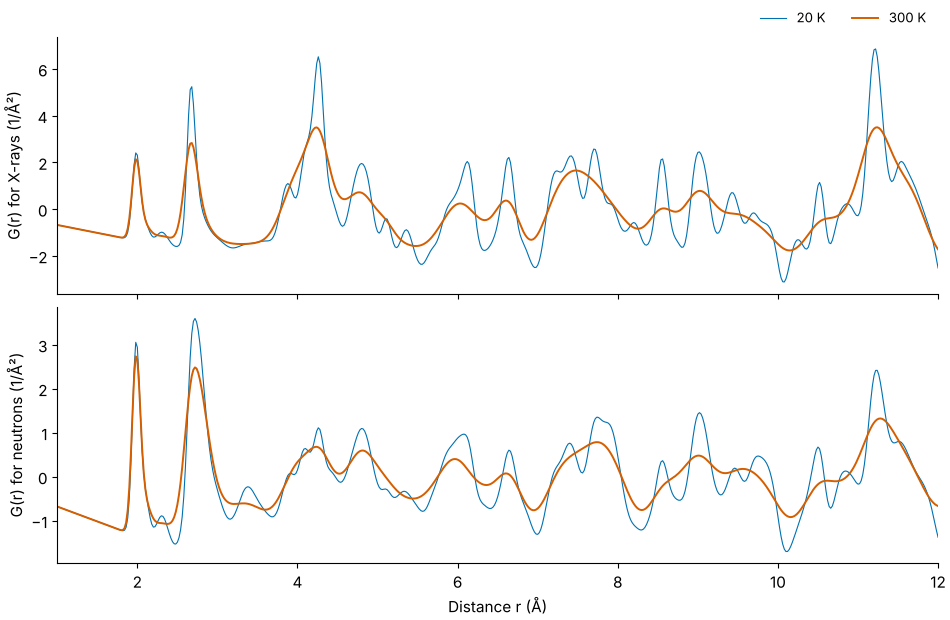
The reduced pair distribution function of S274 at 20 and 300 K, weighted for X-rays and for neutrons. The peaks' widths come from harmonic vibration alone, with no instrument's blur.

#### Kinetic energies and isotopes

An atom's kinetic energy K is half of its share of every mode's energy, and its mean force constant is its mass times its mean square angular frequency. K exceeds the classical 3kT/2 by an amount that, when hot, goes as the force constant over the mass, so among one element's sites the stiffest draws the heavy isotopes most. Modes too soft to count elsewhere are given their classical energy here. For a nominal isotope one unit heavier than the element's mean mass m, whether or not it has one, ln β = (K/kT − 3/2)/(m + 1), to first order in the mass. For the first site below at 300 K that is (46.156/25.852 − 1.5)/(19.00 + 1) = 14.27×10⁻³. Between two phases at equilibrium the difference of their 1000 ln β is the vibrational part of the fractionation, per thousand. In the heaviest elements the nucleus's size matters more.

| Element | Atoms | Nearest neighbour (Å) | K at 20 K (meV) | K at 300 K | K at 600 K | Force constant (N/m) | 1000 ln β at 300 K | At 600 K |
| --- | --- | --- | --- | --- | --- | --- | --- | --- |
| F | 1 | 1.980 | 26.671 | 46.156 | 81.446 | 119 | 14.27 | 3.76 |
| F | 1 | 1.973 | 26.612 | 46.218 | 81.487 | 121 | 14.39 | 3.80 |
| F | 1 | 1.997 | 21.241 | 44.405 | 80.521 | 91 | 10.88 | 2.87 |
| F | 1 | 1.995 | 21.362 | 44.474 | 80.560 | 92 | 11.02 | 2.90 |
| F | 1 | 2.106 | 20.631 | 43.238 | 79.856 | 70 | 8.63 | 2.22 |
| F | 1 | 1.992 | 21.357 | 44.559 | 80.609 | 94 | 11.18 | 2.95 |
| F | 1 | 1.981 | 26.155 | 45.936 | 81.328 | 116 | 13.85 | 3.65 |
| F | 1 | 1.976 | 25.843 | 45.950 | 81.344 | 116 | 13.87 | 3.66 |
| F | 1 | 2.082 | 21.570 | 43.855 | 80.192 | 80 | 9.82 | 2.55 |
| F | 1 | 2.083 | 21.525 | 43.834 | 80.181 | 80 | 9.78 | 2.54 |
| F | 1 | 1.972 | 22.204 | 45.013 | 80.861 | 102 | 12.06 | 3.20 |
| F | 1 | 2.106 | 20.645 | 43.227 | 79.850 | 70 | 8.61 | 2.22 |
| F | 1 | 1.994 | 21.231 | 44.485 | 80.567 | 92 | 11.04 | 2.91 |
| F | 1 | 1.973 | 22.161 | 44.990 | 80.848 | 101 | 12.02 | 3.18 |
| F | 1 | 1.990 | 25.931 | 45.812 | 81.257 | 114 | 13.61 | 3.58 |
| F | 1 | 1.997 | 25.949 | 45.748 | 81.216 | 112 | 13.48 | 3.54 |
| F | 1 | 1.992 | 25.944 | 45.757 | 81.225 | 113 | 13.50 | 3.55 |
| F | 1 | 1.987 | 25.592 | 45.741 | 81.225 | 113 | 13.47 | 3.55 |
| K | 1 | 2.660 | 11.597 | 40.042 | 78.193 | 40 | 1.22 | 0.31 |
| K | 1 | 2.644 | 11.713 | 40.059 | 78.202 | 40 | 1.24 | 0.31 |
| Rb | 1 | 2.735 | 8.403 | 39.473 | 77.906 | 47 | 0.31 | 0.08 |
| Rb | 1 | 2.736 | 8.453 | 39.483 | 77.910 | 48 | 0.32 | 0.08 |
| Ag | 1 | 2.663 | 8.311 | 39.543 | 77.942 | 66 | 0.27 | 0.07 |
| Ag | 1 | 2.652 | 8.437 | 39.572 | 77.956 | 69 | 0.28 | 0.07 |
| Sn | 1 | 1.981 | 14.407 | 41.712 | 79.090 | 294 | 0.95 | 0.25 |
| Sn | 1 | 1.976 | 14.351 | 41.697 | 79.082 | 292 | 0.94 | 0.25 |
| Sn | 1 | 1.972 | 13.338 | 41.821 | 79.161 | 308 | 0.98 | 0.26 |
| Sn | 1 | 1.973 | 13.374 | 41.833 | 79.168 | 309 | 0.99 | 0.26 |
| Sn | 1 | 1.973 | 14.395 | 41.747 | 79.111 | 298 | 0.96 | 0.25 |
| Sn | 1 | 1.980 | 14.317 | 41.727 | 79.100 | 296 | 0.95 | 0.25 |

### Limits

As a test, six supercells were drawn from the harmonic phonons' own distribution of displacements, with zero-point motion. This is the rms force that the harmonic constants miss in them, as a share of the whole, at the first of 100, 300 and 600 K where it passes 40%. The test's supercell is smaller than the phonons', and has harmonic constants of its own. A large share need not shift an element's mean frequency much.

| T (K) | All atoms of S274 | F | K | Rb | Ag | Sn |
| --- | --- | --- | --- | --- | --- | --- |
| 300 | 52% | 55% | 74% | 42% | 44% | 47% |

The motion is harmonic, so the peaks are symmetric. These values have no error bar of their own. In S274 52% of the rms force at 300 K isn't harmonic, so its values at that temperature and above are rough. No separate long-range electric term is added to the phonons, so the splitting of longitudinal from transverse optical modes is missing at Γ and rough near it. A shell ends at the widest gap in its distances that begins within 1.35 times the shortest. For loose contacts a small change of structure can move that end far, so their counts and means can't be compared between polymorphs. The Ag–F contacts stop at 2.771 Å, and the next is at 3.307 Å.

## Optical properties of KRbAgSn3F9 in polymorph S274

It is one ordered structure, in space group P1.

#### Set-up

The cell has 30 atoms, and these vectors in Å, which fix the axes x, y and z and all fractional coordinates: a₁ = (6.0919, 0.0005, 0.0090); a₂ = (0.0001, 8.5621, -0.0062); a₃ = (-2.9122, -2.1784, 10.5436). The ground state is that of r²SCAN+rVV10 in VASP, at 600 eV on a 3×2×2 mesh, with 284 valence electrons.

```
       N       E                     dE             d eps       ncg     rms          rms(c)
DAV:   1    -0.370516470971E+03   -0.37052E+03   -0.15346E+02  4768   0.177E+02    0.341E+01
DAV:   2    -0.356658719558E+03    0.13858E+02   -0.48920E+01  5216   0.163E+02    0.251E+01
DAV:   3    -0.357212074605E+03   -0.55336E+00   -0.88771E+00  5472   0.205E+01    0.214E+01
DAV:   4    -0.357350225441E+03   -0.13815E+00   -0.22356E+00  5128   0.283E+01    0.382E+00
DAV:   5    -0.357130934366E+03    0.21929E+00   -0.70106E-01  5344   0.165E+01    0.225E+00
DAV:   6    -0.357143019559E+03   -0.12085E-01   -0.24565E-01  5504   0.373E+00    0.330E+00
DAV:   7    -0.357145507004E+03   -0.24874E-02   -0.32345E-02  5504   0.165E+00    0.320E+00
DAV:   8    -0.357146234705E+03   -0.72770E-03   -0.90701E-03  5504   0.776E-01    0.292E+00
DAV:   9    -0.357143769359E+03    0.24653E-02   -0.66383E-03  5496   0.153E+00    0.415E-01
DAV:  10    -0.357143607865E+03    0.16149E-03   -0.51661E-03  5504   0.731E-01    0.358E-01
DAV:  11    -0.357143704311E+03   -0.96445E-04   -0.17084E-03  5504   0.342E-01    0.554E-01
DAV:  12    -0.357143807283E+03   -0.10297E-03   -0.10616E-03  5504   0.249E-01    0.215E-01
DAV:  13    -0.357143870916E+03   -0.63633E-04   -0.53004E-04  5384   0.200E-01    0.682E-02
DAV:  14    -0.357143916072E+03   -0.45156E-04   -0.30246E-04  3704   0.116E-01    0.371E-02
DAV:  15    -0.357143937181E+03   -0.21109E-04   -0.18935E-04  3344   0.102E-01    0.217E-02
DAV:  16    -0.357143948323E+03   -0.11141E-04   -0.11671E-04  3160   0.776E-02    0.120E-02
DAV:  17    -0.357143957048E+03   -0.87257E-05   -0.74374E-05  3032   0.729E-02
   1 F= -.35714396E+03 E0= -.35714396E+03  d E =-.683499E-54
```

Its density was then held while many empty bands were found on other meshes. ε₂ is the sum of the squared dipoles of all the vertical transitions at each energy, integrated by tetrahedra, and ε₁ follows from it by the Kramers–Kronig relation. This treats electrons and holes as independent, so it has no excitons, no local fields and no transitions that need a phonon. These are the optical run's main settings.

```
ENCUT = 600
NBANDS = 305
ISMEAR = -5
SIGMA = 0.03
METAGGA = R2SCAN
LUSE_VDW = True
BPARAM = 11.95
CPARAM = 0.0093
ICHARG = 11
LOPTICS = True
OMEGAMAX = 120
NEDOS = 12001
CSHIFT = 1e-06
```

#### Convergence

On the 4×2×2 mesh VASP's real part begins with the static tensor:

```
  frequency dependent      REAL DIELECTRIC FUNCTION (independent particle, no local field effects) density-density
     E(ev)        X           Y           Z          XY          YZ          ZX
    0.000000    3.045669    3.009065    3.124021   -0.001532   -0.000626   -0.006288
```

On the 5×3×3 mesh VASP's real part begins with the static tensor:

```
  frequency dependent      REAL DIELECTRIC FUNCTION (independent particle, no local field effects) density-density
     E(ev)        X           Y           Z          XY          YZ          ZX
    0.000000    3.060612    3.018224    3.129099   -0.001213   -0.000588   -0.005037
```

| Mesh | Distinct points | Bands | Complete to (eV) | Least direct gap (eV) | ε₁(0) along x | Along y | Along z | Mean |
| --- | --- | --- | --- | --- | --- | --- | --- | --- |
| 4×2×2 | 12 | 312 | 26.22 | 3.347 | 3.046 | 3.009 | 3.124 | 3.060 |
| 5×3×3 | 23 | 320 | 27.03 | 3.364 | 3.061 | 3.018 | 3.129 | 3.069 |

A run is complete up to its top band's lowest level, measured from the valence top. VASP rounds the number of bands up to suit its processors, so two meshes can have unlike numbers. The finer mesh is the one used from here on. As a check, the static limit was also summed directly from the dipoles at the mesh's points, as ε = 1 + (8π e²/V) Σ w r²/ΔE, where r² is the squared dipole as a mean over x, y and z, with e² = 14.400 eV Å, V = 550.08 Å³ and w each point's weight with its spins. That gives 3.072, against 3.069 from VASP. Up to 24 eV, where both runs are complete, this sum is 2.966 on the coarser mesh and 2.963 on the finer. The table shows how this sum and the oscillator strengths build up with the transitions' energy.

| Up to (eV) | ε₁(0) so far | Electrons' worth of strength |
| --- | --- | --- |
| 4 | 1.157 | 0.88 |
| 5 | 1.598 | 4.61 |
| 6 | 1.867 | 7.73 |
| 7 | 2.020 | 10.35 |
| 8 | 2.151 | 13.27 |
| 9 | 2.270 | 16.71 |
| 10 | 2.376 | 20.49 |
| 11 | 2.445 | 23.54 |
| 12 | 2.498 | 26.31 |
| 14 | 2.598 | 33.12 |
| 16 | 2.682 | 40.59 |
| 18 | 2.757 | 49.33 |
| 20 | 2.835 | 60.59 |
| 22 | 2.906 | 73.04 |
| 24 | 2.963 | 85.13 |
| 26 | 2.998 | 93.76 |
| 28 | 3.023 | 101.00 |
| 30 | 3.040 | 106.47 |
| all | 3.072 | 126.62 |

A complete set of bands would give about the cell's 284 electrons, so 157 are missing, all in transitions above 27.03 eV. One electron's strength at the energy ΔE adds (4π e² ħ²/mV)/ΔE² = 2.51 eV²/ΔE² to the static permittivity. So the permittivity here is too low, by at most 157 × 2.51/27.03² = 0.54, and by less as far as those transitions lie higher.

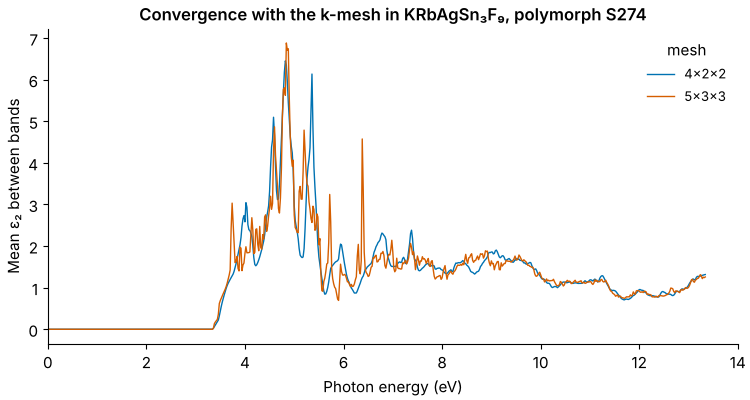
The mean ε₂ of transitions between bands on each k-mesh, as calculated, with no shift and no further smoothing.

#### The gap

The band edges were sought on the finer mesh and in a further run at the held density, at Γ and at the band edges' own points. These are VASP's levels in eV round the gap, where the edges and the least direct gap lie.

```
 k-point     2 :       0.0000    0.0000   -0.5000
  band No.  band energies     occupation
    141       0.8547      2.00000
    142       1.0929      2.00000
    143       5.2064      0.00000
    144       5.2478      0.00000
 k-point     3 :       0.5000    0.0000    0.0000
  band No.  band energies     occupation
    141       0.9036      2.00000
    142       1.0187      2.00000
    143       4.3657      0.00000
    144       4.6655      0.00000
```

So r²SCAN+rVV10 has the valence top at (0, 0, -0.5) and the conduction bottom at (0.5, 0, 0), and its gap is 4.3657 − 1.0929 = 3.273 eV. The least direct gap is 3.347 eV, at (0.5, 0, 0).

A semilocal functional tends to make gaps too narrow, so the levels were calculated again in the hybrid HSE06. A gap needs fewer k-points than a spectrum does. It was run at 500 eV on a 3×2×2 mesh, with the band edges' own points added at no weight where the mesh lacks them. r²SCAN was run first with the same settings and no rVV10, to give the starting orbitals and a gap to compare with.

```
 k-point     5 :       0.0000    0.0000    0.5000
  band No.  band energies     occupation
    141       0.8750      2.00000
    142       1.1081      2.00000
    143       5.2477      0.00000
    144       5.3018      0.00000
 k-point     9 :       0.5000    0.0000    0.0000
  band No.  band energies     occupation
    141       0.9231      2.00000
    142       1.0333      2.00000
    143       4.4343      0.00000
    144       4.7019      0.00000
```

Its gap is 4.4343 − 1.1081 = 3.326 eV, and its least direct gap among these few points 3.401 eV. The hybrid then took these settings and cycles.

```
ENCUT = 500
NBANDS = 160
GGA = PE
LHFCALC = True
HFSCREEN = 0.20787
PRECFOCK = Fast
```

```
       N       E                     dE             d eps       ncg     rms          rms(c)
DAV:   1    -0.168938151880E+03   -0.16894E+03   -0.54819E+00  4544   0.120E+01    0.467E+00
DAV:   2    -0.169009491966E+03   -0.71340E-01   -0.44373E-01  5760   0.563E+00    0.482E+00
DAV:   3    -0.169015905486E+03   -0.64135E-02   -0.44200E-02  5424   0.179E+00    0.436E+00
DAV:   4    -0.169018127846E+03   -0.22224E-02   -0.11515E-02  4144   0.900E-01    0.373E+00
DAV:   5    -0.169019321361E+03   -0.11935E-02   -0.52703E-03  2368   0.506E-01    0.310E+00
DAV:   6    -0.169020019867E+03   -0.69851E-03   -0.39327E-03  2736   0.508E-01    0.259E+00
DAV:   7    -0.169020437542E+03   -0.41767E-03   -0.24616E-03  2304   0.447E-01    0.210E+00
DAV:   8    -0.169020696911E+03   -0.25937E-03   -0.18052E-03  2368   0.452E-01
   1 F= -.16902070E+03 E0= -.16902070E+03  d E =-.627952E-14
```

These are its levels at every point that was run.

```
 k-point     1 :       0.0000    0.0000    0.0000
  band No.  band energies     occupation
    141       0.3760      2.00000
    142       0.6116      2.00000
    143       5.2875      0.00000
    144       5.5619      0.00000
 k-point     2 :       0.3333    0.0000    0.0000
  band No.  band energies     occupation
    141       0.4452      2.00000
    142       0.5695      2.00000
    143       4.7189      0.00000
    144       5.0872      0.00000
 k-point     3 :       0.0000    0.5000    0.0000
  band No.  band energies     occupation
    141       0.5741      2.00000
    142       0.5985      2.00000
    143       5.4701      0.00000
    144       5.5070      0.00000
 k-point     4 :       0.3333    0.5000    0.0000
  band No.  band energies     occupation
    141       0.4015      2.00000
    142       0.4309      2.00000
    143       5.0966      0.00000
    144       5.1562      0.00000
 k-point     5 :       0.0000    0.0000    0.5000
  band No.  band energies     occupation
    141       0.3762      2.00000
    142       0.6653      2.00000
    143       5.5608      0.00000
    144       5.5721      0.00000
 k-point     6 :       0.3333    0.0000    0.5000
  band No.  band energies     occupation
    141       0.4450      2.00000
    142       0.5792      2.00000
    143       4.7391      0.00000
    144       5.1265      0.00000
 k-point     7 :       0.0000    0.5000    0.5000
  band No.  band energies     occupation
    141       0.5883      2.00000
    142       0.6156      2.00000
    143       5.5338      0.00000
    144       5.5587      0.00000
 k-point     8 :       0.3333    0.5000    0.5000
  band No.  band energies     occupation
    141       0.4084      2.00000
    142       0.4312      2.00000
    143       5.1165      0.00000
    144       5.1558      0.00000
 k-point     9 :       0.5000    0.0000    0.0000
  band No.  band energies     occupation
    141       0.4294      2.00000
    142       0.5873      2.00000
    143       4.6498      0.00000
    144       4.9822      0.00000
```

The valence top lies at (0, 0, 0.5) and the conduction bottom at (0.5, 0, 0), so the gap is 4.6498 − 0.6653 = 3.984 eV. Among these points the least direct gap is 4.062 eV, at (0.5, 0, 0). At the same settings the hybrid thus changes the gap by +0.658 eV. Those settings, with no rVV10, a lower cutoff and fewer points, take the gap from r²SCAN+rVV10's 3.273 to 3.326 eV, which no error bar here covers. Against the gap of the spectrum's own bands, HSE06's lies 3.9845 − 3.2728 = 0.7117 eV higher. Moving all their empty levels up by that puts their least direct gap at 3.347 + 0.712 = 4.06 eV.

For an error bar both were run again on a 2×1×1 mesh. First r²SCAN, then HSE06:

```
 k-point     3 :       0.0000    0.0000   -0.5000
  band No.  band energies     occupation
    141       0.8779      2.00000
    142       1.1100      2.00000
    143       5.2504      0.00000
    144       5.3027      0.00000
 k-point     2 :       0.5000    0.0000    0.0000
  band No.  band energies     occupation
    141       0.9265      2.00000
    142       1.0314      2.00000
    143       4.4313      0.00000
    144       4.7043      0.00000
```

```
 k-point     3 :       0.0000    0.0000   -0.5000
  band No.  band energies     occupation
    141       0.3556      2.00000
    142       0.6588      2.00000
    143       5.5677      0.00000
    144       5.5785      0.00000
 k-point     2 :       0.5000    0.0000    0.0000
  band No.  band energies     occupation
    141       0.4155      2.00000
    142       0.5744      2.00000
    143       4.6657      0.00000
    144       4.9879      0.00000
```

Here the gaps are 4.4313 − 1.1100 = 3.321 eV and 4.6657 − 0.6588 = 4.007 eV, so the hybrid's change is +0.686 eV. HSE06's gaps on the two meshes differ by |3.9845 − 4.0069| = 0.0224 eV.

Heavy atoms' orbitals make up part of the band edges, so r²SCAN was also run with spinors and spin–orbit coupling, self-consistently on a 2×2×1 mesh with the band edges' own points added. These are the edges without the coupling, and then with it, where each level holds one electron.

```
 k-point     5 :       0.0000    0.0000   -0.5000
  band No.  band energies     occupation
    141       0.6917      2.00000
    142       0.9253      2.00000
    143       5.0653      0.00000
    144       5.1194      0.00000
 k-point     2 :       0.5000    0.0000    0.0000
  band No.  band energies     occupation
    141       0.7400      2.00000
    142       0.8502      2.00000
    143       4.2512      0.00000
    144       4.5197      0.00000
```

```
 k-point     5 :       0.0000    0.0000   -0.5000
  band No.  band energies     occupation
    281       0.6977      1.00000
    282       0.6977      1.00000
    283       0.9304      1.00000
    284       0.9304      1.00000
    285       5.0608      0.00000
    286       5.0608      0.00000
    287       5.1067      0.00000
    288       5.1067      0.00000
 k-point     2 :       0.5000    0.0000    0.0000
  band No.  band energies     occupation
    281       0.7460      1.00000
    282       0.7460      1.00000
    283       0.8553      1.00000
    284       0.8553      1.00000
    285       4.2413      0.00000
    286       4.2413      0.00000
    287       4.5168      0.00000
    288       4.5168      0.00000
```

The gap goes from 4.2512 − 0.9253 = 3.326 eV to 4.2413 − 0.9304 = 3.311 eV, a change of -0.015 eV. Added to HSE06's gap, that gives 3.97 eV. The spectrum below leaves the coupling out.

#### Which transitions are allowed

A transition's oscillator strength along an axis is f = ΔE |r|² / (ħ²/2m), with r the dipole between its two states, read from VASP's file WAVEDER. It is added up over degenerate levels, for one spin. ħ²/2m is 3.810 eV Å². Here and below, physical constants are CODATA's. V1 is the highest filled band and C1 the lowest empty one. Here a transition counts as allowed if f reaches 0.05 along some axis, as forbidden if it stays under 0.001, and as weak in between. These are the lowest at the points of the further run, among those from at most the 11 highest filled bands to at most the 7 lowest empty ones, with r²SCAN+rVV10's own energies.

At (-0.4, 0, 0.333):

| ΔE (eV) | From | To | r² along x, y, z (Å²) | f along x | f along y | f along z | Kind |
| --- | --- | --- | --- | --- | --- | --- | --- |
| 3.363 | V1 (F p 33%, Sn s 26%, Ag d 24% and Sn p 12%) | C1 (Sn p 38% and F p 21%) | 0.3078, 0.1914, 0.0012 | 0.2718 | 0.1690 | 0.0011 | allowed |
| 3.457 | V2 (F p 37%, Ag d 28%, Sn s 18% and Sn p 11%) | C1 (Sn p 38% and F p 21%) | 0.4080, 1.1059, 0.0004 | 0.3702 | 1.0034 | 0.0004 | allowed |
| 3.715 | V1 (F p 33%, Sn s 26%, Ag d 24% and Sn p 12%) | C2 (Sn s 30%, F p 22%, Sn p 18% and Ag s 11%) | 0.2264, 0.0074, 0.0006 | 0.2208 | 0.0072 | 0.0006 | allowed |
| 3.805 | V3 (F p 41%, Sn s 24% and Sn p 20%) | C1 (Sn p 38% and F p 21%) | 0.0002, 0.0001, 0.0010 | 0.0002 | 0.0001 | 0.0010 | weak |
| 3.809 | V2 (F p 37%, Ag d 28%, Sn s 18% and Sn p 11%) | C2 (Sn s 30%, F p 22%, Sn p 18% and Ag s 11%) | 0.0232, 0.0980, 0.0207 | 0.0232 | 0.0980 | 0.0207 | allowed |
| 3.853 | V1 (F p 33%, Sn s 26%, Ag d 24% and Sn p 12%) | C3 (Sn p 45% and F p 21%) | 0.0127, 0.0031, 0.0338 | 0.0129 | 0.0031 | 0.0341 | weak |
| 3.934 | V1 (F p 33%, Sn s 26%, Ag d 24% and Sn p 12%) | C4 (Sn p 37% and F p 27%) | 0.0389, 1.0815, 0.0007 | 0.0402 | 1.1166 | 0.0007 | allowed |
| 3.947 | V2 (F p 37%, Ag d 28%, Sn s 18% and Sn p 11%) | C3 (Sn p 45% and F p 21%) | 0.0089, 0.0081, 0.3916 | 0.0092 | 0.0084 | 0.4056 | allowed |
| 4.027 | V2 (F p 37%, Ag d 28%, Sn s 18% and Sn p 11%) | C4 (Sn p 37% and F p 27%) | 0.4507, 0.1898, 0.0039 | 0.4764 | 0.2007 | 0.0041 | allowed |
| 4.157 | V3 (F p 41%, Sn s 24% and Sn p 20%) | C2 (Sn s 30%, F p 22%, Sn p 18% and Ag s 11%) | 0.0001, 0.0166, 0.0003 | 0.0001 | 0.0181 | 0.0003 | weak |
| 4.238 | V4 (F p 49%, Sn s 23%, Sn p 13% and Ag d 10%) | C1 (Sn p 38% and F p 21%) | 0.0023, 0.0004, 0.1264 | 0.0025 | 0.0005 | 0.1406 | allowed |
| 4.295 | V3 (F p 41%, Sn s 24% and Sn p 20%) | C3 (Sn p 45% and F p 21%) | 0.0182, 0.2294, 0.0001 | 0.0205 | 0.2586 | 0.0001 | allowed |

At (0, 0, -0.5):

| ΔE (eV) | From | To | r² along x, y, z (Å²) | f along x | f along y | f along z | Kind |
| --- | --- | --- | --- | --- | --- | --- | --- |
| 4.114 | V1 (F p 30%, Ag d 27%, Sn s 27% and Sn p 12%) | C1 (F p 27%, Sn s 27%, Ag s 18% and Sn p 10%) | 0.0012, 0.0075, 0.0000 | 0.0013 | 0.0081 | 0.0000 | weak |
| 4.155 | V1 (F p 30%, Ag d 27%, Sn s 27% and Sn p 12%) | C2 (Sn p 33%, F p 29% and Sn s 12%) | 0.1162, 0.0020, 0.0007 | 0.1267 | 0.0022 | 0.0008 | allowed |
| 4.352 | V2 (F p 35%, Ag d 29%, Sn s 18% and Sn p 11%) | C1 (F p 27%, Sn s 27%, Ag s 18% and Sn p 10%) | 0.0672, 0.0019, 0.0001 | 0.0767 | 0.0022 | 0.0002 | allowed |
| 4.393 | V2 (F p 35%, Ag d 29%, Sn s 18% and Sn p 11%) | C2 (Sn p 33%, F p 29% and Sn s 12%) | 0.0030, 0.2007, 0.0032 | 0.0034 | 0.2315 | 0.0037 | allowed |
| 4.573 | V1 (F p 30%, Ag d 27%, Sn s 27% and Sn p 12%) | C3 (Sn p 49%, F p 16% and Sn s 11%) | 0.0119, 0.0000, 0.6677 | 0.0143 | 0.0000 | 0.8013 | allowed |
| 4.646 | V1 (F p 30%, Ag d 27%, Sn s 27% and Sn p 12%) | C4 (Sn p 44% and F p 28%) | 0.0038, 0.0178, 0.0026 | 0.0046 | 0.0217 | 0.0031 | weak |
| 4.733 | V3 (F p 39%, Sn s 24%, Sn p 20% and Ag d 10%) | C1 (F p 27%, Sn s 27%, Ag s 18% and Sn p 10%) | 0.0000, 0.0015, 0.0010 | 0.0000 | 0.0019 | 0.0012 | weak |
| 4.758 | V1 (F p 30%, Ag d 27%, Sn s 27% and Sn p 12%) | C5 (Sn p 42% and F p 26%) | 0.1170, 0.2799, 0.0015 | 0.1461 | 0.3496 | 0.0019 | allowed |
| 4.774 | V3 (F p 39%, Sn s 24%, Sn p 20% and Ag d 10%) | C2 (Sn p 33%, F p 29% and Sn s 12%) | 0.0006, 0.0029, 0.2961 | 0.0007 | 0.0036 | 0.3710 | allowed |
| 4.811 | V2 (F p 35%, Ag d 29%, Sn s 18% and Sn p 11%) | C3 (Sn p 49%, F p 16% and Sn s 11%) | 0.0001, 0.0014, 0.0027 | 0.0001 | 0.0018 | 0.0035 | weak |
| 4.814 | V1 (F p 30%, Ag d 27%, Sn s 27% and Sn p 12%) | C6 (Sn p 37% and F p 31%) | 1.0737, 0.0210, 0.0058 | 1.3568 | 0.0265 | 0.0073 | allowed |
| 4.884 | V2 (F p 35%, Ag d 29%, Sn s 18% and Sn p 11%) | C4 (Sn p 44% and F p 28%) | 0.0240, 0.0031, 0.3504 | 0.0308 | 0.0040 | 0.4492 | allowed |

At (0.5, 0, 0):

| ΔE (eV) | From | To | r² along x, y, z (Å²) | f along x | f along y | f along z | Kind |
| --- | --- | --- | --- | --- | --- | --- | --- |
| 3.347 | V1 (F p 34%, Sn s 26%, Ag d 24% and Sn p 12%) | C1 (Sn p 46% and F p 21%) | 0.6851, 0.0099, 0.0003 | 0.6018 | 0.0087 | 0.0002 | allowed |
| 3.462 | V2 (F p 37%, Ag d 28%, Sn s 18% and Sn p 10%) | C1 (Sn p 46% and F p 21%) | 0.0079, 1.5379, 0.0000 | 0.0072 | 1.3975 | 0.0000 | allowed |
| 3.647 | V1 (F p 34%, Sn s 26%, Ag d 24% and Sn p 12%) | C2 (Sn s 34%, F p 22%, Ag s 14% and Sn p 13%) | 0.0010, 0.0831, 0.0004 | 0.0009 | 0.0795 | 0.0003 | allowed |
| 3.762 | V2 (F p 37%, Ag d 28%, Sn s 18% and Sn p 10%) | C2 (Sn s 34%, F p 22%, Ag s 14% and Sn p 13%) | 0.2133, 0.0014, 0.0526 | 0.2106 | 0.0014 | 0.0520 | allowed |
| 3.791 | V3 (F p 41%, Sn s 24% and Sn p 20%) | C1 (Sn p 46% and F p 21%) | 0.0003, 0.0001, 0.0003 | 0.0003 | 0.0001 | 0.0003 | forbidden |
| 3.808 | V1 (F p 34%, Sn s 26%, Ag d 24% and Sn p 12%) | C3 (Sn p 42% and F p 22%) | 0.0000, 0.0360, 0.0032 | 0.0000 | 0.0360 | 0.0032 | weak |
| 3.816 | V1 (F p 34%, Sn s 26%, Ag d 24% and Sn p 12%) | C4 (Sn p 40% and F p 26%) | 0.0055, 1.2822, 0.0005 | 0.0055 | 1.2842 | 0.0005 | allowed |
| 3.923 | V2 (F p 37%, Ag d 28%, Sn s 18% and Sn p 10%) | C3 (Sn p 42% and F p 22%) | 0.0016, 0.0007, 0.3389 | 0.0017 | 0.0007 | 0.3490 | allowed |
| 3.931 | V2 (F p 37%, Ag d 28%, Sn s 18% and Sn p 10%) | C4 (Sn p 40% and F p 26%) | 0.5582, 0.0110, 0.0288 | 0.5759 | 0.0114 | 0.0297 | allowed |
| 4.091 | V3 (F p 41%, Sn s 24% and Sn p 20%) | C2 (Sn s 34%, F p 22%, Ag s 14% and Sn p 13%) | 0.0002, 0.0155, 0.0018 | 0.0002 | 0.0166 | 0.0019 | weak |
| 4.221 | V4 (F p 49%, Sn s 23%, Sn p 12% and Ag d 10%) | C1 (Sn p 46% and F p 21%) | 0.0002, 0.0003, 0.0001 | 0.0002 | 0.0004 | 0.0001 | forbidden |
| 4.252 | V3 (F p 41%, Sn s 24% and Sn p 20%) | C3 (Sn p 42% and F p 22%) | 0.0009, 0.2222, 0.0000 | 0.0010 | 0.2480 | 0.0000 | allowed |

At Γ:

| ΔE (eV) | From | To | r² along x, y, z (Å²) | f along x | f along y | f along z | Kind |
| --- | --- | --- | --- | --- | --- | --- | --- |
| 3.895 | V1 (F p 28%, Ag d 28%, Sn s 28% and Sn p 12%) | C1 (Sn s 24%, F p 21%, Ag s 18% and Sn p 11%) | 0.0000, 0.0111, 0.0000 | 0.0000 | 0.0113 | 0.0000 | weak |
| 4.076 | V2 (F p 35%, Ag d 29%, Sn s 18% and Sn p 11%) | C1 (Sn s 24%, F p 21%, Ag s 18% and Sn p 11%) | 0.0597, 0.0000, 0.0003 | 0.0639 | 0.0000 | 0.0004 | allowed |
| 4.210 | V1 (F p 28%, Ag d 28%, Sn s 28% and Sn p 12%) | C2 (Sn p 33%, F p 29% and Sn s 12%) | 0.0989, 0.0017, 0.0002 | 0.1093 | 0.0019 | 0.0003 | allowed |
| 4.391 | V2 (F p 35%, Ag d 29%, Sn s 18% and Sn p 11%) | C2 (Sn p 33%, F p 29% and Sn s 12%) | 0.0012, 0.2056, 0.0013 | 0.0014 | 0.2370 | 0.0015 | allowed |
| 4.457 | V3 (F p 39%, Sn s 24%, Sn p 20% and Ag d 10%) | C1 (Sn s 24%, F p 21%, Ag s 18% and Sn p 11%) | 0.0000, 0.0018, 0.0017 | 0.0000 | 0.0021 | 0.0020 | weak |
| 4.629 | V1 (F p 28%, Ag d 28%, Sn s 28% and Sn p 12%) | C3 (Sn p 48%, F p 17% and Sn s 11%) | 0.0112, 0.0001, 0.6798 | 0.0137 | 0.0001 | 0.8259 | allowed |
| 4.701 | V1 (F p 28%, Ag d 28%, Sn s 28% and Sn p 12%) | C4 (Sn p 44% and F p 28%) | 0.0000, 0.0172, 0.0005 | 0.0000 | 0.0212 | 0.0006 | weak |
| 4.772 | V3 (F p 39%, Sn s 24%, Sn p 20% and Ag d 10%) | C2 (Sn p 33%, F p 29% and Sn s 12%) | 0.0004, 0.0013, 0.2971 | 0.0005 | 0.0017 | 0.3722 | allowed |
| 4.810 | V2 (F p 35%, Ag d 29%, Sn s 18% and Sn p 11%) | C3 (Sn p 48%, F p 17% and Sn s 11%) | 0.0000, 0.0010, 0.0021 | 0.0000 | 0.0013 | 0.0026 | weak |
| 4.819 | V1 (F p 28%, Ag d 28%, Sn s 28% and Sn p 12%) | C5 (Sn p 42% and F p 26%) | 0.0376, 0.2978, 0.0004 | 0.0476 | 0.3766 | 0.0005 | allowed |
| 4.868 | V1 (F p 28%, Ag d 28%, Sn s 28% and Sn p 12%) | C6 (Sn p 37% and F p 32%) | 1.0885, 0.0035, 0.0061 | 1.3908 | 0.0044 | 0.0077 | allowed |
| 4.882 | V2 (F p 35%, Ag d 29%, Sn s 18% and Sn p 11%) | C4 (Sn p 44% and F p 28%) | 0.0249, 0.0000, 0.3582 | 0.0319 | 0.0000 | 0.4590 | allowed |

The lowest transition, at (0.5, 0, 0), goes from F p 34%, Sn s 26%, Ag d 24% and Sn p 12% to Sn p 46% and F p 21%. It is allowed, with f = 0.602 along x.

#### The spectrum

These are rows of VASP's imaginary part, every 0.1 eV and then every 0.5, on the 5×3×3 mesh, from just under the gap, before any shift.

```
  frequency dependent IMAGINARY DIELECTRIC FUNCTION (independent particle, no local field effects) density-density
     E(ev)      X         Y         Z        XY        YZ        ZX
    3.100000    0.000000    0.000000    0.000000    0.000000    0.000000    0.000000
    3.200000    0.000000    0.000000    0.000000    0.000000    0.000000    0.000000
    3.300000    0.000000    0.000000    0.000000    0.000000    0.000000    0.000000
    3.400000    0.316953    0.209036    0.001128   -0.001089    0.001483    0.002839
    3.500000    0.890156    1.176693    0.003568   -0.086959   -0.000427    0.003918
    3.600000    1.297490    1.589303    0.006227   -0.133088   -0.000878    0.004908
    3.700000    2.020108    2.181527    0.015146    0.151144   -0.000687    0.004417
    3.800000    2.601505    2.162230    0.021862   -0.247869   -0.010277   -0.001330
    3.900000    2.175394    1.606985    0.117668   -0.162590   -0.011935   -0.007643
    4.000000    2.331266    2.526913    0.611856   -0.143626   -0.019418   -0.055532
    4.100000    2.370689    2.360557    0.838584   -0.115648   -0.010470   -0.051033
    4.200000    2.005989    1.585780    2.380108   -0.109194    0.024919   -0.048501
    4.300000    1.053031    1.646683    5.704142    0.139520    0.051998   -0.275009
    4.400000    0.850691    1.637533    5.486146    0.080719    0.009795   -0.098629
    4.500000    2.280664    2.799846    3.685469    0.394831    0.000561   -0.148448
    4.600000    3.808515    2.250749    8.092912   -0.309799    0.094936   -0.262538
    4.700000    1.931521    1.847018    4.492478   -0.074954    0.031990   -0.395106
    4.800000    6.154665    3.340162    8.177448    0.260352   -0.138815   -0.493846
    4.900000    8.463565    2.171144    7.088554   -0.205406   -0.000834   -0.034724
    5.000000    1.954315    1.301422    4.766246   -0.056521    0.037882    0.158148
    5.100000    3.345655    1.839391    5.037419    0.036965   -0.030627    0.178751
    5.200000    6.578192    3.318964    3.788289   -0.316012   -0.015033    0.320304
    5.300000    3.025659    3.188974    2.856862    0.042472   -0.005291    0.091318
    5.400000    2.552779    1.762458    4.931798   -0.027363   -0.125159    0.045323
    5.500000    1.246065    2.417402    2.402031    0.030831    0.115941    0.251949
    5.600000    0.636081    1.938308    0.951849    0.093728    0.057542    0.084894
    5.700000    1.233514    1.084643    3.848587    0.069213   -0.156177   -0.066589
    5.800000    0.684178    0.732161    1.856112    0.056765   -0.030339    0.054757
    5.900000    0.432506    0.605755    0.890242    0.040097   -0.011573    0.034184
    6.000000    0.576831    2.175445    1.158586   -0.004163    0.052133   -0.021511
    6.100000    0.753282    1.500713    1.268225   -0.017758    0.024681   -0.070394
    6.200000    0.695990    1.675233    0.721726    0.018546    0.010447   -0.056322
    6.300000    1.248505    3.607300    1.405668   -0.082825   -0.043610   -0.145562
    6.400000    1.787022    5.996566    0.950995    0.209478    0.140274   -0.074902
    6.500000    0.902828    2.093917    0.793699    0.049437   -0.029628   -0.005596
    6.600000    1.840035    2.055109    1.475867   -0.183174   -0.048042    0.156299
    6.700000    1.436613    1.469351    1.940034   -0.013960    0.030984    0.036608
    6.800000    1.995501    1.441946    2.292922    0.106183    0.014440    0.039732
    6.900000    1.688927    1.363739    2.214048    0.014492   -0.020195   -0.019947
    7.000000    2.020393    1.916046    1.758239   -0.191041   -0.052426    0.117519
    7.100000    1.083523    1.514393    1.749473   -0.025551    0.047474   -0.033637
    7.200000    1.271388    1.846683    1.864530    0.016410   -0.054019   -0.069517
    7.300000    1.305933    2.046209    1.516005    0.025626    0.013974    0.073009
    7.400000    1.178687    2.187947    1.946069   -0.021787    0.015188    0.079244
    7.500000    1.322224    1.658734    2.429455    0.048915    0.044816    0.058854
    7.600000    1.691931    1.898968    1.774571    0.157967    0.009923   -0.107228
    7.700000    1.379446    1.354865    2.248901    0.036369    0.012161   -0.075354
    7.800000    1.198859    1.365950    2.433773   -0.016225   -0.004939   -0.016573
    7.900000    0.983972    1.056468    1.793660   -0.018551   -0.014258   -0.035128
    8.000000    1.000833    1.254696    1.380045   -0.035745   -0.008165   -0.069816
    8.100000    1.110781    1.107134    1.358099   -0.020397   -0.000066   -0.048786
    8.200000    1.358027    1.287804    1.409963    0.013736    0.009138   -0.096638
    8.300000    1.111458    1.452355    1.858316    0.018385   -0.028997   -0.058709
    8.400000    1.433951    1.653435    1.440628    0.010617   -0.013714   -0.051584
    8.500000    1.519915    2.048600    1.254568    0.003834    0.018904   -0.058307
    8.600000    1.786061    2.254590    1.476472   -0.016747    0.066609   -0.065562
    8.700000    1.699964    1.751696    1.520782   -0.019745    0.070435    0.024465
    8.800000    1.648152    1.974939    1.766742   -0.017085   -0.022732    0.105245
    8.900000    1.396795    2.302396    1.733059   -0.001974    0.030306    0.032880
    9.000000    2.002938    1.860542    1.317242    0.007951   -0.015786   -0.020653
    9.100000    1.638942    1.805618    1.359035    0.031919   -0.002749    0.038820
    9.200000    1.460118    1.594835    1.609285    0.030904    0.018275    0.006055
    9.300000    1.616378    1.903195    1.506650    0.010013   -0.003836    0.031040
    9.400000    1.823475    1.500041    1.579370   -0.001704   -0.032170   -0.123021
    9.500000    1.860850    1.713919    1.523227   -0.002743   -0.015215    0.074654
    9.600000    1.697698    1.728933    1.682277    0.000343   -0.000016    0.084070
    9.700000    1.775088    1.729233    1.360857    0.028383   -0.007208   -0.009933
    9.800000    1.466547    1.789746    1.326843    0.017046   -0.006194    0.004884
    9.900000    1.276342    1.322416    1.242931   -0.033977   -0.010266    0.024193
   10.000000    1.251486    1.333973    1.305107   -0.015712   -0.005051    0.086159
   10.100000    1.083414    1.146527    1.252667   -0.010000   -0.004157    0.074378
   10.200000    1.129793    1.001725    1.394191    0.003291   -0.020535    0.042957
   10.300000    1.152066    0.944403    1.222389   -0.003836   -0.012165    0.082248
   10.400000    1.150199    1.138067    1.243734    0.009238   -0.021457    0.006292
   10.500000    1.201661    1.058943    1.212022   -0.007748   -0.005429   -0.061292
   10.600000    1.074701    0.998473    1.373111    0.001260    0.016417   -0.033623
   10.700000    1.300770    0.948890    1.409429   -0.002675   -0.047657    0.048634
   10.800000    1.161488    1.072760    1.202761   -0.003395   -0.015885    0.008481
   10.900000    0.966365    1.049624    1.277292    0.006673    0.008486   -0.001209
   11.000000    0.975373    1.073214    1.419624    0.022392    0.007645   -0.007931
   11.100000    1.058167    1.131594    1.387769    0.034081    0.014612    0.011988
   11.200000    1.008772    1.052373    1.366548   -0.005635   -0.010783    0.043569
   11.300000    0.999801    1.075748    1.358479   -0.009047    0.003098   -0.002733
   11.400000    0.837745    1.010006    1.055583   -0.024616   -0.003231    0.006047
   11.500000    0.697288    0.901311    0.929865    0.015048    0.014587   -0.013179
   11.600000    0.715756    0.794752    0.839217   -0.005613   -0.000360    0.005064
   11.700000    0.706067    0.785341    0.748101    0.006204   -0.002270    0.006576
   11.800000    0.740298    0.746439    0.847780    0.011766    0.005386    0.017017
   11.900000    0.910253    0.726638    0.924244    0.000026    0.019188    0.019288
   12.000000    1.145078    0.742785    0.897551   -0.013772    0.029065   -0.004965
   12.100000    0.956890    0.859561    0.942795   -0.018513   -0.009877    0.015418
   12.200000    0.802631    0.813761    0.884747    0.014536   -0.003764    0.010896
   12.300000    0.771784    0.719998    0.837048    0.005695    0.000018   -0.011707
   12.400000    0.818916    0.783779    0.878111    0.007047   -0.010689    0.017070
   12.500000    0.794498    0.786271    0.818600   -0.011355    0.010895   -0.019398
   12.600000    0.850800    0.797991    0.984537   -0.010953    0.007954   -0.031082
   12.700000    0.847820    0.810699    1.078350    0.025976    0.007526   -0.008633
   12.800000    0.872880    0.841874    0.983491    0.000944   -0.003721    0.003037
   12.900000    0.963756    0.863262    1.039364    0.014473    0.002955    0.000502
   13.000000    1.024613    0.878080    1.132495    0.020103   -0.002271   -0.037482
   13.100000    1.234943    0.963112    1.251662   -0.014319    0.026577   -0.060791
   13.200000    1.293420    1.060981    1.305418    0.000171   -0.030012    0.004497
   13.300000    1.522681    1.087522    1.229674    0.028413   -0.023190   -0.013019
   13.500000    1.551231    1.036911    1.163791   -0.008095    0.005815   -0.021153
   14.000000    1.136391    1.069939    0.806240    0.012487    0.000524   -0.004995
   14.500000    1.076583    1.210391    0.881405    0.015941    0.008469   -0.020278
   15.000000    1.024866    1.075665    0.820868    0.011697   -0.017166    0.041211
   15.500000    1.067699    0.990938    0.766703    0.022406    0.010833    0.033275
   16.000000    0.917588    0.982868    0.796490   -0.038120   -0.031677   -0.002804
   16.500000    0.827758    0.904529    0.722501   -0.017235   -0.011138   -0.007765
   17.000000    1.190457    1.078471    1.055668   -0.076095    0.002497   -0.136614
   17.500000    1.039459    1.176284    1.040619    0.004432   -0.131208   -0.043584
   18.000000    0.924512    0.831107    0.904580    0.010879   -0.003681   -0.043503
   18.500000    1.105064    0.952216    1.178707   -0.028291   -0.007475    0.079032
   19.000000    1.411236    1.401208    1.442462   -0.045793    0.031826    0.030483
   19.500000    1.322880    1.044454    1.301686   -0.007193   -0.031537    0.083962
   20.000000    1.339600    1.367997    1.419975    0.032536   -0.045814    0.133514
   20.500000    1.069959    1.059773    0.852287   -0.016093   -0.006862    0.143252
   21.000000    1.178480    1.190582    1.226884   -0.011896   -0.027348    0.094165
   21.500000    1.087352    1.372305    1.149724    0.023781   -0.076605    0.056575
   22.000000    1.221469    1.221464    1.143255    0.007184   -0.027138   -0.160413
   22.500000    1.110087    1.141414    1.055537    0.003451    0.042142   -0.132241
   23.000000    1.127013    1.142635    0.921484   -0.122802   -0.012092   -0.053871
   23.500000    1.110304    1.082221    0.887439   -0.008566   -0.045209    0.007239
   24.000000    0.838385    0.889885    0.736536    0.007113    0.011223    0.016611
```

Every transition under 30 eV was moved up by the 0.712 eV that brings the gap to HSE06's, with its dipole kept, and ε₁ was found again. That takes the mean static permittivity from 3.07 to 2.88, with principal values from 2.84 to 2.94.

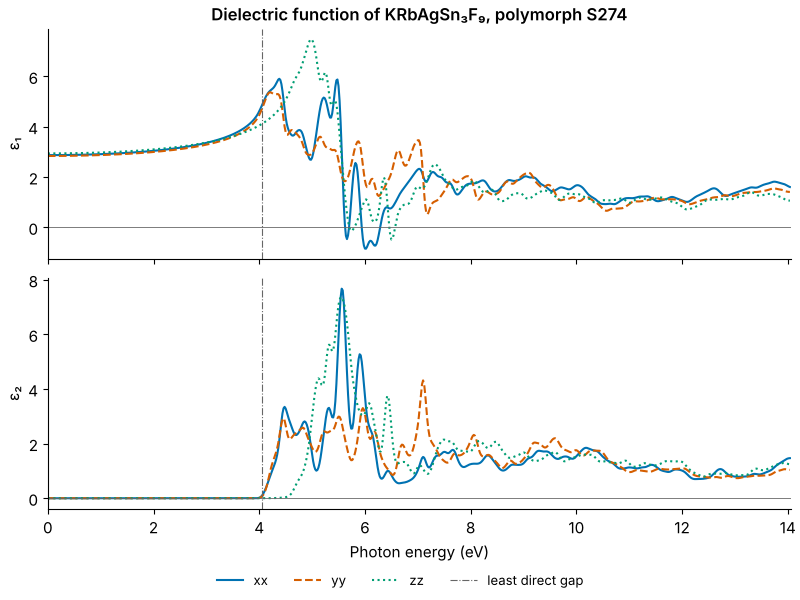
The real (top) and imaginary (bottom) diagonal parts of the dielectric tensor from independent transitions in r²SCAN+rVV10, moved up by 0.71 eV to HSE06's gap, smoothed by 0.05 eV.

The table gives the tensor that results, in the axes above, each value as a mean over 0.02 eV. The complex index is n + ik = √ε, the absorption coefficient is α = 4πk/λ, and the reflectance face on is |(√ε − 1)/(√ε + 1)|². In the table n, k and α are those of the mean of the tensor's diagonal, and R is the mean over its three principal polarisations.

| Energy (eV) | ε₁ xx | ε₁ yy | ε₁ zz | ε₁ xy | ε₁ xz | ε₁ yz | ε₂ xx | ε₂ yy | ε₂ zz | ε₂ xy | ε₂ xz | ε₂ yz | n | k | α (1/µm) | R (%) |
| --- | --- | --- | --- | --- | --- | --- | --- | --- | --- | --- | --- | --- | --- | --- | --- | --- |
| 0.0 | 2.87 | 2.84 | 2.94 | 0.00 | 0.00 | 0.00 | 0.00 | 0.00 | 0.00 | 0.00 | 0.00 | 0.00 | 1.698 | 0.000 | 0.00 | 6.7 |
| 0.5 | 2.88 | 2.85 | 2.95 | 0.00 | 0.00 | 0.00 | 0.00 | 0.00 | 0.00 | 0.00 | 0.00 | 0.00 | 1.701 | 0.000 | 0.00 | 6.7 |
| 1.0 | 2.91 | 2.87 | 2.98 | 0.00 | 0.00 | 0.00 | 0.00 | 0.00 | 0.00 | 0.00 | 0.00 | 0.00 | 1.709 | 0.000 | 0.00 | 6.8 |
| 1.5 | 2.96 | 2.92 | 3.02 | 0.00 | 0.00 | 0.00 | 0.00 | 0.00 | 0.00 | 0.00 | 0.00 | 0.00 | 1.723 | 0.000 | 0.00 | 7.1 |
| 2.0 | 3.04 | 3.00 | 3.10 | 0.00 | -0.01 | 0.00 | 0.00 | 0.00 | 0.00 | 0.00 | 0.00 | 0.00 | 1.745 | 0.000 | 0.00 | 7.4 |
| 2.5 | 3.17 | 3.11 | 3.21 | 0.00 | -0.01 | 0.00 | 0.00 | 0.00 | 0.00 | 0.00 | 0.00 | 0.00 | 1.778 | 0.000 | 0.00 | 7.8 |
| 3.0 | 3.36 | 3.29 | 3.37 | 0.00 | -0.01 | 0.00 | 0.00 | 0.00 | 0.00 | 0.00 | 0.00 | 0.00 | 1.827 | 0.000 | 0.00 | 8.6 |
| 3.1 | 3.41 | 3.34 | 3.41 | 0.00 | -0.01 | 0.00 | 0.00 | 0.00 | 0.00 | 0.00 | 0.00 | 0.00 | 1.840 | 0.000 | 0.00 | 8.7 |
| 3.2 | 3.47 | 3.39 | 3.46 | 0.00 | -0.01 | 0.00 | 0.00 | 0.00 | 0.00 | 0.00 | 0.00 | 0.00 | 1.854 | 0.000 | 0.00 | 9.0 |
| 3.3 | 3.53 | 3.45 | 3.50 | 0.00 | -0.01 | 0.00 | 0.00 | 0.00 | 0.00 | 0.00 | 0.00 | 0.00 | 1.870 | 0.000 | 0.00 | 9.2 |
| 3.4 | 3.61 | 3.52 | 3.56 | 0.00 | -0.01 | 0.00 | 0.00 | 0.00 | 0.00 | 0.00 | 0.00 | 0.00 | 1.888 | 0.000 | 0.00 | 9.4 |
| 3.5 | 3.70 | 3.60 | 3.62 | 0.00 | -0.01 | 0.00 | 0.00 | 0.00 | 0.00 | 0.00 | 0.00 | 0.00 | 1.907 | 0.000 | 0.00 | 9.7 |
| 3.6 | 3.80 | 3.69 | 3.69 | 0.00 | -0.01 | 0.00 | 0.00 | 0.00 | 0.00 | 0.00 | 0.00 | 0.00 | 1.930 | 0.000 | 0.00 | 10.1 |
| 3.7 | 3.92 | 3.81 | 3.76 | -0.01 | -0.01 | 0.00 | 0.00 | 0.00 | 0.00 | 0.00 | 0.00 | 0.00 | 1.957 | 0.000 | 0.00 | 10.5 |
| 3.8 | 4.08 | 3.95 | 3.84 | -0.01 | -0.01 | 0.00 | 0.00 | 0.00 | 0.00 | 0.00 | 0.00 | 0.00 | 1.989 | 0.000 | 0.00 | 11.0 |
| 3.9 | 4.28 | 4.14 | 3.94 | -0.01 | -0.02 | 0.00 | 0.00 | 0.00 | 0.00 | 0.00 | 0.00 | 0.00 | 2.030 | 0.000 | 0.00 | 11.5 |
| 4.0 | 4.58 | 4.43 | 4.05 | -0.01 | -0.02 | 0.00 | 0.00 | 0.00 | 0.00 | 0.00 | 0.00 | 0.00 | 2.086 | 0.000 | 0.00 | 12.4 |
| 4.1 | 5.13 | 4.97 | 4.18 | -0.03 | -0.02 | 0.00 | 0.28 | 0.18 | 0.00 | 0.00 | 0.00 | 0.00 | 2.181 | 0.035 | 1.45 | 13.8 |
| 4.2 | 5.47 | 5.52 | 4.33 | -0.05 | -0.02 | 0.00 | 0.84 | 1.11 | 0.00 | -0.08 | 0.00 | 0.00 | 2.264 | 0.143 | 6.10 | 15.2 |
| 4.3 | 5.58 | 5.24 | 4.51 | 0.07 | -0.03 | 0.00 | 1.25 | 1.55 | 0.01 | -0.13 | 0.00 | 0.00 | 2.269 | 0.206 | 8.97 | 15.5 |
| 4.4 | 6.33 | 5.58 | 4.75 | 0.40 | -0.03 | 0.00 | 1.93 | 2.12 | 0.01 | 0.10 | 0.00 | 0.00 | 2.374 | 0.285 | 12.71 | 17.3 |
| 4.5 | 3.71 | 3.13 | 5.05 | -0.41 | -0.04 | -0.02 | 3.12 | 2.55 | 0.02 | -0.22 | 0.00 | -0.01 | 2.044 | 0.464 | 21.15 | 15.3 |
| 4.6 | 3.89 | 4.36 | 5.49 | 0.08 | -0.08 | -0.01 | 2.71 | 2.10 | 0.11 | -0.09 | 0.00 | -0.02 | 2.173 | 0.377 | 17.59 | 15.8 |
| 4.7 | 4.03 | 3.89 | 5.97 | 0.01 | -0.09 | 0.00 | 2.12 | 2.36 | 0.58 | -0.14 | -0.05 | -0.02 | 2.187 | 0.386 | 18.38 | 15.7 |
| 4.8 | 3.97 | 3.62 | 6.33 | 0.21 | -0.08 | 0.04 | 2.37 | 2.37 | 0.81 | -0.12 | -0.05 | -0.01 | 2.195 | 0.421 | 20.49 | 16.1 |
| 4.9 | 2.94 | 2.73 | 7.17 | -0.17 | -0.10 | 0.01 | 2.17 | 1.72 | 1.61 | -0.04 | -0.07 | 0.03 | 2.114 | 0.433 | 21.52 | 14.6 |
| 5.0 | 2.40 | 2.80 | 8.08 | 0.12 | -0.07 | -0.02 | 1.25 | 1.68 | 3.46 | 0.13 | -0.15 | 0.03 | 2.161 | 0.493 | 24.98 | 14.3 |
| 5.1 | 4.01 | 3.48 | 6.95 | 0.06 | -0.08 | 0.00 | 0.84 | 1.59 | 4.75 | 0.07 | -0.09 | 0.00 | 2.258 | 0.529 | 27.36 | 16.4 |
| 5.2 | 5.40 | 3.67 | 5.70 | -0.03 | -0.09 | 0.02 | 2.03 | 2.66 | 3.72 | 0.36 | -0.14 | 0.00 | 2.301 | 0.609 | 32.10 | 18.4 |
| 5.3 | 4.94 | 3.27 | 6.61 | -0.40 | -0.05 | 0.02 | 3.72 | 2.22 | 7.65 | -0.24 | -0.32 | 0.08 | 2.413 | 0.939 | 50.46 | 21.8 |
| 5.4 | 4.36 | 2.77 | 4.89 | -0.01 | 0.12 | -0.04 | 2.06 | 1.99 | 4.53 | -0.09 | -0.39 | 0.03 | 2.113 | 0.676 | 37.03 | 16.5 |
| 5.5 | 6.39 | 2.50 | 4.13 | 0.21 | 0.37 | -0.11 | 6.02 | 3.27 | 8.06 | 0.17 | -0.42 | -0.08 | 2.405 | 1.202 | 67.01 | 25.8 |
| 5.6 | -0.78 | 1.62 | 1.51 | 0.02 | 0.52 | 0.09 | 8.71 | 2.25 | 7.78 | 0.00 | -0.18 | -0.05 | 1.881 | 1.660 | 94.22 | 29.5 |
| 5.7 | -0.48 | 1.92 | -0.71 | 0.00 | 0.13 | -0.01 | 2.78 | 1.50 | 6.27 | -0.10 | 0.27 | 0.04 | 1.373 | 1.281 | 74.03 | 24.2 |
| 5.8 | 3.38 | 3.38 | 0.26 | 0.07 | 0.16 | -0.06 | 2.67 | 1.55 | 3.99 | 0.05 | 0.17 | 0.01 | 1.724 | 0.793 | 46.63 | 17.5 |
| 5.9 | 1.49 | 4.33 | 0.86 | 0.06 | 0.13 | -0.03 | 7.04 | 2.37 | 3.18 | -0.34 | 0.19 | -0.03 | 1.868 | 1.123 | 67.18 | 22.7 |
| 6.0 | -1.41 | 1.65 | 1.27 | 0.16 | -0.05 | -0.05 | 3.70 | 3.33 | 2.82 | -0.01 | 0.16 | 0.00 | 1.383 | 1.187 | 72.16 | 23.9 |
| 6.1 | -0.27 | 1.97 | 0.38 | 0.04 | 0.18 | -0.04 | 2.59 | 1.80 | 4.39 | -0.01 | 0.02 | -0.12 | 1.360 | 1.076 | 66.51 | 20.5 |
| 6.2 | -1.21 | 1.38 | 0.27 | 0.09 | -0.14 | 0.15 | 1.73 | 2.91 | 2.63 | 0.02 | 0.37 | 0.00 | 1.134 | 1.068 | 67.11 | 25.1 |
| 6.3 | 0.27 | 1.75 | 1.20 | 0.07 | -0.15 | -0.02 | 0.60 | 1.47 | 0.96 | 0.06 | 0.09 | 0.04 | 1.128 | 0.448 | 28.61 | 7.1 |
| 6.4 | 1.09 | 1.90 | 2.75 | 0.05 | -0.05 | -0.07 | 0.98 | 0.94 | 3.47 | 0.06 | -0.04 | -0.13 | 1.506 | 0.596 | 38.68 | 8.9 |
| 6.5 | 0.68 | 2.10 | -0.87 | -0.02 | -0.08 | 0.08 | 0.74 | 0.76 | 2.01 | 0.06 | 0.06 | -0.03 | 0.991 | 0.590 | 38.85 | 13.9 |
| 6.6 | 1.05 | 3.18 | 0.45 | 0.00 | -0.10 | 0.08 | 0.47 | 0.67 | 1.00 | 0.04 | 0.04 | -0.01 | 1.279 | 0.279 | 18.67 | 6.2 |
| 6.7 | 1.46 | 2.58 | 0.83 | -0.01 | -0.07 | 0.05 | 0.58 | 2.20 | 1.13 | 0.00 | -0.03 | 0.05 | 1.361 | 0.479 | 32.53 | 6.8 |
| 6.8 | 1.76 | 2.42 | 0.86 | 0.01 | -0.10 | 0.01 | 0.61 | 1.50 | 1.31 | 0.01 | -0.05 | 0.02 | 1.363 | 0.419 | 28.85 | 6.4 |
| 6.9 | 2.00 | 3.13 | 1.12 | 0.00 | -0.05 | 0.01 | 0.70 | 1.60 | 0.80 | 0.02 | -0.06 | 0.01 | 1.484 | 0.348 | 24.30 | 5.9 |
| 7.0 | 2.30 | 3.31 | 1.87 | 0.03 | -0.01 | 0.02 | 1.14 | 3.11 | 1.38 | -0.09 | -0.13 | -0.02 | 1.676 | 0.560 | 39.75 | 10.1 |
| 7.1 | 2.09 | 1.95 | 1.50 | 0.14 | 0.04 | 0.00 | 2.47 | 8.68 | 1.06 | 0.04 | -0.13 | 0.18 | 1.777 | 1.146 | 82.45 | 17.9 |
| 7.2 | 1.94 | 0.67 | 1.99 | -0.16 | 0.09 | -0.05 | 0.92 | 2.21 | 0.79 | 0.11 | -0.01 | -0.02 | 1.331 | 0.490 | 35.77 | 8.2 |
| 7.3 | 2.35 | 1.04 | 2.62 | -0.12 | 0.13 | 0.00 | 1.48 | 2.00 | 1.32 | -0.07 | 0.03 | -0.02 | 1.512 | 0.529 | 39.14 | 9.4 |
| 7.4 | 1.92 | 1.09 | 2.37 | 0.09 | -0.02 | 0.01 | 1.43 | 1.54 | 1.90 | -0.02 | 0.07 | 0.01 | 1.451 | 0.559 | 41.92 | 8.6 |
| 7.5 | 1.88 | 1.44 | 1.93 | -0.02 | -0.03 | -0.01 | 1.90 | 1.39 | 2.23 | 0.11 | 0.06 | 0.03 | 1.464 | 0.629 | 47.85 | 9.4 |
| 7.6 | 1.91 | 1.89 | 1.89 | -0.04 | 0.02 | 0.00 | 1.59 | 1.27 | 2.13 | -0.02 | -0.03 | -0.03 | 1.487 | 0.559 | 43.03 | 8.5 |
| 7.7 | 1.27 | 1.66 | 1.35 | -0.01 | -0.05 | 0.00 | 2.00 | 1.98 | 2.10 | -0.15 | 0.11 | -0.01 | 1.397 | 0.725 | 56.55 | 10.9 |
| 7.8 | 1.34 | 1.86 | 1.62 | 0.02 | -0.05 | 0.01 | 1.32 | 1.65 | 1.87 | -0.01 | 0.02 | 0.04 | 1.394 | 0.578 | 45.73 | 8.1 |
| 7.9 | 1.74 | 2.08 | 1.68 | 0.01 | 0.02 | -0.04 | 1.14 | 1.68 | 1.72 | 0.01 | -0.04 | -0.02 | 1.450 | 0.522 | 41.78 | 7.6 |
| 8.0 | 1.74 | 2.04 | 1.72 | 0.04 | 0.02 | 0.00 | 1.27 | 1.96 | 1.55 | 0.00 | 0.04 | 0.00 | 1.461 | 0.545 | 44.23 | 8.0 |
| 8.1 | 1.70 | 0.90 | 1.92 | 0.01 | -0.09 | -0.01 | 1.24 | 2.48 | 1.97 | -0.03 | 0.10 | 0.00 | 1.401 | 0.677 | 55.60 | 10.6 |
| 8.2 | 1.87 | 1.37 | 1.62 | 0.07 | -0.09 | -0.04 | 1.28 | 1.57 | 2.16 | 0.02 | 0.05 | 0.02 | 1.406 | 0.594 | 49.37 | 8.6 |
| 8.3 | 1.78 | 1.57 | 1.37 | 0.01 | -0.15 | 0.02 | 1.67 | 1.59 | 1.79 | 0.10 | -0.05 | -0.02 | 1.393 | 0.604 | 50.78 | 8.6 |
| 8.4 | 1.46 | 1.26 | 1.65 | -0.01 | -0.03 | 0.01 | 1.39 | 1.44 | 1.99 | 0.03 | -0.08 | 0.02 | 1.346 | 0.597 | 50.85 | 8.1 |
| 8.5 | 1.42 | 1.36 | 1.24 | -0.02 | 0.00 | -0.01 | 1.19 | 1.38 | 2.35 | -0.03 | -0.03 | -0.01 | 1.316 | 0.623 | 53.66 | 8.5 |
| 8.6 | 1.65 | 1.64 | 1.12 | -0.03 | 0.02 | 0.00 | 0.94 | 1.01 | 1.79 | 0.02 | -0.03 | -0.02 | 1.303 | 0.478 | 41.64 | 6.3 |
| 8.7 | 1.90 | 1.90 | 1.10 | -0.03 | -0.06 | 0.00 | 1.01 | 1.23 | 1.40 | -0.02 | -0.05 | -0.01 | 1.355 | 0.448 | 39.54 | 6.2 |
| 8.8 | 1.79 | 1.56 | 1.23 | 0.00 | 0.05 | 0.02 | 1.16 | 1.23 | 1.48 | -0.02 | -0.05 | 0.00 | 1.328 | 0.485 | 43.30 | 6.3 |
| 8.9 | 1.89 | 1.93 | 1.24 | 0.01 | -0.02 | 0.01 | 1.19 | 1.32 | 1.61 | 0.02 | -0.05 | 0.00 | 1.390 | 0.494 | 44.60 | 7.0 |
| 9.0 | 2.00 | 2.15 | 1.32 | 0.00 | 0.01 | -0.04 | 1.17 | 1.41 | 1.84 | 0.01 | -0.03 | -0.01 | 1.444 | 0.510 | 46.52 | 7.8 |
| 9.1 | 1.95 | 2.20 | 1.12 | -0.01 | 0.04 | 0.04 | 1.53 | 1.64 | 1.48 | 0.00 | -0.05 | -0.02 | 1.432 | 0.542 | 49.95 | 8.1 |
| 9.2 | 2.05 | 1.75 | 1.22 | -0.03 | 0.03 | 0.02 | 1.61 | 2.29 | 1.33 | 0.03 | -0.06 | 0.02 | 1.429 | 0.609 | 56.81 | 9.0 |
| 9.3 | 1.72 | 1.70 | 1.37 | -0.01 | 0.10 | 0.02 | 1.80 | 2.16 | 1.44 | -0.03 | -0.04 | 0.04 | 1.415 | 0.635 | 59.90 | 9.2 |
| 9.4 | 1.68 | 1.59 | 1.57 | 0.03 | 0.07 | -0.01 | 1.70 | 1.79 | 1.55 | -0.02 | 0.01 | 0.06 | 1.403 | 0.598 | 56.93 | 8.5 |
| 9.5 | 1.44 | 1.70 | 1.44 | -0.01 | 0.04 | -0.04 | 1.73 | 2.08 | 1.61 | -0.02 | 0.07 | 0.01 | 1.396 | 0.648 | 62.44 | 9.4 |
| 9.6 | 1.50 | 1.42 | 1.26 | 0.02 | 0.00 | 0.00 | 1.49 | 2.30 | 1.85 | 0.00 | 0.04 | 0.02 | 1.366 | 0.688 | 66.90 | 10.0 |
| 9.7 | 1.76 | 1.06 | 1.03 | 0.03 | 0.00 | 0.00 | 1.50 | 1.83 | 1.40 | -0.01 | -0.01 | -0.02 | 1.287 | 0.612 | 60.17 | 8.5 |
| 9.8 | 1.62 | 1.22 | 1.31 | 0.05 | 0.02 | -0.01 | 1.55 | 1.76 | 1.33 | 0.01 | 0.02 | 0.00 | 1.315 | 0.588 | 58.43 | 7.9 |
| 9.9 | 1.53 | 1.20 | 1.46 | -0.02 | -0.02 | 0.00 | 1.43 | 1.56 | 1.51 | 0.03 | 0.01 | 0.01 | 1.313 | 0.571 | 57.32 | 7.5 |
| 10.0 | 1.74 | 1.11 | 1.34 | 0.00 | -0.01 | -0.02 | 1.51 | 1.88 | 1.45 | 0.02 | 0.02 | 0.00 | 1.329 | 0.607 | 61.50 | 8.5 |
| 10.1 | 1.64 | 1.05 | 1.24 | -0.01 | 0.03 | 0.01 | 1.70 | 1.56 | 1.62 | 0.01 | -0.13 | -0.03 | 1.303 | 0.624 | 63.89 | 8.6 |
| 10.2 | 1.29 | 1.28 | 1.11 | -0.01 | 0.08 | -0.04 | 1.91 | 1.68 | 1.59 | 0.00 | 0.07 | -0.01 | 1.293 | 0.668 | 69.01 | 9.3 |
| 10.3 | 1.14 | 1.04 | 1.04 | 0.00 | -0.02 | 0.00 | 1.78 | 1.75 | 1.66 | 0.01 | 0.07 | -0.01 | 1.248 | 0.693 | 72.36 | 9.8 |
| 10.4 | 1.06 | 0.94 | 0.94 | 0.00 | -0.03 | 0.00 | 1.79 | 1.74 | 1.38 | 0.02 | 0.00 | -0.01 | 1.202 | 0.681 | 71.77 | 9.5 |
| 10.5 | 0.94 | 0.72 | 1.11 | -0.03 | 0.03 | 0.00 | 1.47 | 1.73 | 1.33 | 0.01 | -0.01 | -0.01 | 1.161 | 0.651 | 69.23 | 8.9 |
| 10.6 | 0.90 | 0.63 | 1.00 | -0.01 | 0.05 | 0.01 | 1.31 | 1.34 | 1.29 | -0.04 | 0.02 | -0.02 | 1.098 | 0.598 | 64.20 | 7.9 |
| 10.7 | 0.86 | 0.79 | 1.05 | 0.01 | 0.04 | 0.01 | 1.34 | 1.35 | 1.35 | -0.02 | 0.08 | -0.02 | 1.123 | 0.600 | 65.07 | 7.8 |
| 10.8 | 1.01 | 0.79 | 1.13 | 0.00 | -0.02 | 0.00 | 1.07 | 1.13 | 1.24 | -0.01 | 0.08 | 0.00 | 1.115 | 0.516 | 56.43 | 6.0 |
| 10.9 | 1.16 | 0.75 | 1.15 | 0.02 | 0.00 | -0.01 | 1.09 | 1.01 | 1.40 | 0.00 | 0.02 | -0.02 | 1.133 | 0.514 | 56.78 | 6.0 |
| 11.0 | 1.17 | 0.89 | 0.88 | 0.01 | -0.07 | 0.00 | 1.16 | 0.96 | 1.27 | 0.01 | 0.09 | -0.01 | 1.111 | 0.507 | 56.51 | 5.8 |
| 11.1 | 1.19 | 1.09 | 1.13 | -0.01 | -0.07 | 0.00 | 1.11 | 1.05 | 1.15 | 0.01 | 0.01 | -0.02 | 1.167 | 0.473 | 53.20 | 5.1 |
| 11.2 | 1.29 | 1.03 | 1.23 | -0.01 | -0.04 | 0.02 | 1.11 | 1.03 | 1.15 | -0.01 | -0.04 | 0.00 | 1.183 | 0.462 | 52.46 | 5.0 |
| 11.3 | 1.21 | 1.05 | 1.09 | 0.00 | 0.00 | 0.01 | 1.09 | 1.01 | 1.36 | 0.01 | -0.03 | 0.02 | 1.167 | 0.494 | 56.62 | 5.5 |
| 11.4 | 1.21 | 1.12 | 1.11 | 0.02 | 0.01 | 0.00 | 1.24 | 0.96 | 1.29 | -0.01 | 0.02 | -0.03 | 1.180 | 0.493 | 56.94 | 5.5 |
| 11.5 | 1.04 | 1.20 | 1.18 | 0.01 | -0.02 | 0.00 | 1.17 | 1.07 | 1.21 | -0.01 | 0.00 | 0.00 | 1.174 | 0.490 | 57.06 | 5.5 |
| 11.6 | 1.04 | 1.08 | 1.22 | 0.01 | -0.01 | 0.02 | 1.00 | 1.09 | 1.27 | 0.01 | -0.01 | 0.00 | 1.162 | 0.483 | 56.77 | 5.3 |
| 11.7 | 1.10 | 1.11 | 1.14 | 0.01 | 0.00 | 0.01 | 0.97 | 1.05 | 1.40 | 0.02 | -0.02 | 0.01 | 1.166 | 0.489 | 57.94 | 5.4 |
| 11.8 | 1.28 | 1.14 | 1.05 | -0.01 | 0.01 | -0.02 | 0.98 | 1.08 | 1.37 | 0.03 | 0.02 | 0.02 | 1.180 | 0.485 | 58.01 | 5.5 |
| 11.9 | 1.15 | 1.10 | 1.00 | -0.04 | -0.01 | 0.00 | 1.02 | 1.07 | 1.35 | 0.00 | 0.04 | -0.01 | 1.153 | 0.498 | 60.01 | 5.6 |
| 12.0 | 1.07 | 1.09 | 0.83 | -0.02 | -0.02 | 0.01 | 1.00 | 1.06 | 1.36 | -0.01 | -0.01 | 0.00 | 1.120 | 0.509 | 61.94 | 5.9 |
| 12.1 | 0.97 | 0.90 | 0.67 | 0.01 | -0.03 | 0.01 | 0.87 | 1.06 | 1.09 | -0.02 | 0.00 | -0.01 | 1.039 | 0.486 | 59.56 | 5.5 |
| 12.2 | 1.12 | 0.95 | 0.75 | 0.00 | -0.01 | 0.00 | 0.70 | 0.89 | 0.94 | 0.02 | -0.01 | 0.01 | 1.050 | 0.402 | 49.68 | 4.0 |
| 12.3 | 1.27 | 1.03 | 0.85 | 0.00 | 0.00 | 0.00 | 0.72 | 0.77 | 0.86 | -0.01 | 0.01 | 0.00 | 1.086 | 0.360 | 44.91 | 3.3 |
| 12.4 | 1.36 | 1.08 | 0.98 | 0.00 | 0.00 | 0.00 | 0.70 | 0.79 | 0.75 | 0.01 | 0.00 | 0.00 | 1.120 | 0.334 | 41.98 | 2.9 |
| 12.5 | 1.46 | 1.14 | 1.12 | -0.01 | -0.01 | 0.01 | 0.73 | 0.73 | 0.88 | 0.01 | 0.01 | 0.00 | 1.162 | 0.336 | 42.51 | 3.0 |
| 12.6 | 1.57 | 1.20 | 1.07 | 0.00 | -0.02 | 0.00 | 0.90 | 0.76 | 0.99 | 0.00 | 0.02 | 0.02 | 1.190 | 0.371 | 47.38 | 3.7 |
| 12.7 | 1.45 | 1.17 | 1.10 | -0.02 | -0.01 | -0.02 | 1.10 | 0.75 | 0.92 | -0.01 | -0.02 | 0.01 | 1.180 | 0.392 | 50.45 | 3.8 |
| 12.8 | 1.21 | 1.33 | 1.17 | 0.01 | -0.01 | 0.00 | 0.98 | 0.79 | 0.92 | -0.02 | 0.02 | -0.02 | 1.176 | 0.381 | 49.39 | 3.7 |
| 12.9 | 1.33 | 1.23 | 1.08 | 0.02 | -0.02 | 0.01 | 0.79 | 0.83 | 0.91 | 0.01 | 0.01 | -0.01 | 1.160 | 0.364 | 47.57 | 3.4 |
| 13.0 | 1.37 | 1.26 | 1.16 | -0.01 | -0.02 | 0.00 | 0.77 | 0.73 | 0.83 | 0.01 | -0.01 | 0.00 | 1.173 | 0.332 | 43.77 | 2.9 |
| 13.1 | 1.45 | 1.37 | 1.23 | 0.00 | -0.01 | 0.00 | 0.78 | 0.72 | 0.86 | 0.00 | 0.01 | -0.01 | 1.207 | 0.326 | 43.34 | 3.0 |
| 13.2 | 1.51 | 1.37 | 1.28 | 0.00 | -0.04 | 0.01 | 0.79 | 0.79 | 0.82 | -0.01 | -0.01 | 0.01 | 1.223 | 0.327 | 43.69 | 3.1 |
| 13.3 | 1.61 | 1.40 | 1.44 | 0.01 | -0.01 | -0.01 | 0.83 | 0.78 | 0.95 | -0.01 | -0.03 | 0.01 | 1.264 | 0.337 | 45.39 | 3.5 |
| 13.4 | 1.52 | 1.37 | 1.25 | 0.00 | -0.01 | -0.01 | 0.88 | 0.84 | 1.12 | 0.03 | 0.00 | 0.00 | 1.236 | 0.383 | 52.07 | 4.0 |
| 13.5 | 1.65 | 1.42 | 1.23 | -0.01 | 0.00 | 0.00 | 0.87 | 0.84 | 1.01 | 0.00 | 0.00 | -0.01 | 1.252 | 0.362 | 49.60 | 3.9 |
| 13.6 | 1.72 | 1.46 | 1.32 | 0.00 | -0.04 | -0.01 | 0.96 | 0.83 | 1.04 | 0.01 | 0.01 | 0.00 | 1.280 | 0.369 | 50.87 | 4.1 |
| 13.7 | 1.80 | 1.55 | 1.33 | -0.02 | -0.04 | 0.02 | 1.01 | 0.85 | 1.12 | 0.02 | -0.03 | -0.01 | 1.306 | 0.381 | 52.96 | 4.5 |
| 13.8 | 1.77 | 1.46 | 1.24 | 0.01 | 0.01 | 0.00 | 1.25 | 1.02 | 1.26 | -0.03 | -0.06 | 0.02 | 1.301 | 0.453 | 63.36 | 5.5 |
| 13.9 | 1.71 | 1.51 | 1.22 | 0.01 | 0.04 | -0.02 | 1.32 | 1.06 | 1.29 | 0.00 | 0.00 | -0.02 | 1.304 | 0.470 | 66.16 | 5.8 |
| 14.0 | 1.63 | 1.40 | 1.03 | 0.00 | 0.00 | 0.01 | 1.47 | 1.01 | 1.22 | 0.02 | -0.01 | -0.01 | 1.263 | 0.488 | 69.21 | 5.9 |
| 14.5 | 1.09 | 1.42 | 0.74 | 0.04 | 0.01 | 0.02 | 1.21 | 1.09 | 0.93 | 0.01 | 0.00 | 0.02 | 1.144 | 0.471 | 69.29 | 5.4 |
| 15.0 | 1.02 | 1.36 | 1.08 | -0.02 | 0.01 | -0.01 | 1.22 | 1.08 | 0.85 | 0.03 | 0.01 | 0.00 | 1.166 | 0.450 | 68.36 | 4.8 |
| 15.5 | 1.09 | 1.15 | 1.05 | -0.01 | 0.01 | 0.01 | 0.99 | 1.08 | 0.79 | 0.00 | 0.01 | -0.03 | 1.128 | 0.423 | 66.43 | 4.2 |
| 16.0 | 1.12 | 1.13 | 1.16 | -0.02 | 0.00 | 0.02 | 1.14 | 1.07 | 0.75 | -0.02 | 0.01 | -0.03 | 1.150 | 0.429 | 69.55 | 4.3 |
| 16.5 | 1.12 | 1.20 | 1.16 | -0.01 | -0.05 | 0.02 | 0.98 | 1.04 | 0.85 | 0.01 | 0.02 | -0.01 | 1.154 | 0.416 | 69.59 | 4.1 |
| 17.0 | 1.12 | 1.20 | 1.26 | -0.01 | -0.03 | 0.00 | 0.87 | 0.96 | 0.79 | -0.01 | -0.02 | 0.01 | 1.155 | 0.376 | 64.85 | 3.5 |
| 17.5 | 1.22 | 1.29 | 1.38 | -0.02 | -0.09 | 0.03 | 0.89 | 0.99 | 0.78 | 0.00 | 0.01 | 0.03 | 1.197 | 0.370 | 65.64 | 3.6 |
| 18.0 | 1.07 | 1.07 | 0.98 | 0.13 | 0.17 | -0.11 | 1.38 | 1.55 | 1.32 | -0.10 | -0.15 | 0.09 | 1.182 | 0.599 | 109.21 | 7.8 |
| 18.5 | 0.96 | 0.75 | 1.04 | 0.01 | 0.09 | 0.05 | 0.82 | 0.88 | 0.92 | 0.01 | -0.07 | 0.02 | 1.044 | 0.418 | 78.43 | 4.2 |
| 19.0 | 1.33 | 1.16 | 1.41 | 0.03 | 0.11 | 0.02 | 1.04 | 0.81 | 1.19 | 0.02 | -0.04 | 0.02 | 1.215 | 0.417 | 80.40 | 4.4 |
| 19.5 | 1.48 | 1.47 | 1.27 | -0.01 | 0.09 | 0.04 | 1.40 | 1.26 | 1.26 | 0.06 | 0.04 | 0.06 | 1.291 | 0.506 | 100.06 | 6.2 |
| 20.0 | 1.05 | 0.97 | 0.99 | -0.01 | 0.10 | 0.00 | 1.12 | 1.04 | 1.23 | 0.05 | 0.07 | -0.02 | 1.121 | 0.504 | 102.25 | 5.7 |
| 20.5 | 1.04 | 1.23 | 0.98 | 0.00 | 0.01 | -0.02 | 1.19 | 1.03 | 1.26 | -0.01 | 0.13 | -0.01 | 1.155 | 0.503 | 104.42 | 5.7 |
| 21.0 | 0.68 | 0.81 | 0.60 | -0.05 | -0.03 | -0.09 | 1.18 | 1.26 | 1.22 | 0.05 | 0.01 | 0.03 | 1.025 | 0.595 | 126.58 | 8.0 |
| 21.5 | 0.89 | 0.91 | 0.95 | 0.04 | -0.05 | -0.01 | 1.04 | 1.16 | 1.01 | 0.03 | 0.10 | -0.02 | 1.079 | 0.497 | 108.31 | 5.6 |
| 22.0 | 0.76 | 0.91 | 0.66 | 0.01 | -0.12 | 0.01 | 1.10 | 1.14 | 1.15 | -0.03 | 0.04 | -0.04 | 1.036 | 0.546 | 121.79 | 6.9 |
| 22.5 | 0.66 | 0.58 | 0.56 | -0.06 | -0.14 | 0.02 | 1.21 | 1.59 | 1.24 | 0.01 | -0.07 | 0.03 | 1.018 | 0.662 | 150.86 | 9.8 |
| 23.0 | 0.52 | 0.53 | 0.52 | 0.01 | 0.00 | 0.08 | 1.20 | 1.09 | 1.02 | 0.01 | -0.14 | -0.02 | 0.934 | 0.591 | 137.71 | 8.6 |
| 23.5 | 0.36 | 0.37 | 0.27 | -0.01 | 0.10 | 0.02 | 1.10 | 1.12 | 1.06 | -0.01 | -0.07 | -0.04 | 0.860 | 0.636 | 151.54 | 11.0 |
| 24.0 | 0.34 | 0.43 | 0.46 | -0.03 | 0.06 | 0.00 | 0.92 | 0.91 | 0.79 | -0.03 | 0.01 | -0.02 | 0.830 | 0.527 | 128.16 | 8.5 |
| 24.5 | 0.14 | 0.23 | 0.31 | 0.01 | 0.01 | -0.02 | 0.98 | 1.07 | 0.87 | 0.01 | -0.02 | -0.04 | 0.783 | 0.623 | 154.60 | 12.2 |
| 25.0 | 0.22 | 0.27 | 0.36 | 0.01 | 0.03 | 0.02 | 0.75 | 0.90 | 0.81 | 0.00 | 0.04 | -0.01 | 0.759 | 0.540 | 136.88 | 10.5 |

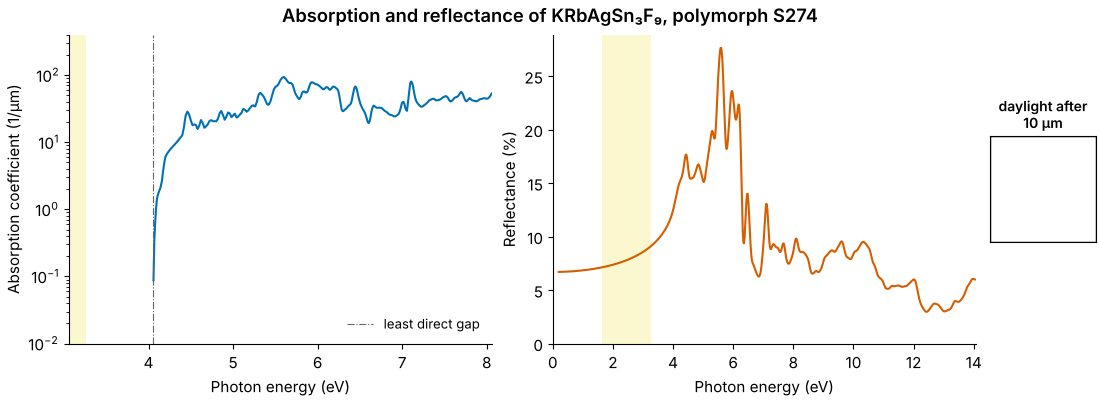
The absorption coefficient of the mean permittivity (left), and the reflectance face on as a mean over polarisations, smoothed by 0.05 eV (middle), moved up by 0.71 eV to HSE06's gap. Yellow marks the visible range. The square is the colour of daylight after 10 µm of the crystal, with no loss to reflection.

Daylight that has passed 10 µm of the crystal has the CIELAB coordinates L* 100, a* 0, b* 0, which is colourless. With no shift it has L* 100, a* 0, b* 0, which is colourless. Daylight and the eye are the CIE's standards, D65 and the observer of 1931. Excitons, which are left out, absorb below the gap, and so could colour it.

These are the most prominent peaks of the mean ε₂ between bands below 14 eV, after smoothing by 0.1 eV. The shares are those of the transitions within 0.25 eV of each, by the shells on which they start and end.

| Energy (eV) | ε₂ | Largest shares |
| --- | --- | --- |
| 5.56 | 5.02 | F p → Sn p 12% and F p → F p 10% |
| 7.10 | 1.87 | F p → Sn p 17%, Ag d → Sn p 13% and Sn s → Sn p 9% |
| 9.54 | 1.75 | F p → Sn p 30% and F p → F p 16% |

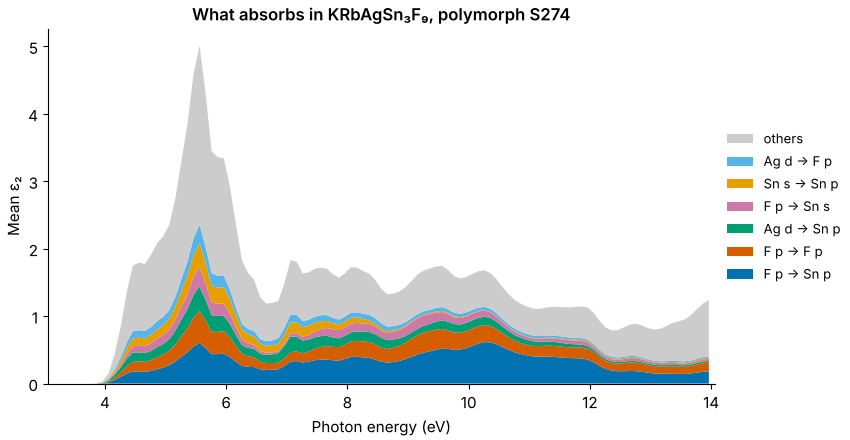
The mean ε₂, moved up by 0.71 eV to HSE06's gap, smoothed by 0.1 eV and split by the shells on which its transitions start and end. The shares are those at the coarser mesh's points, by the states' weights in the atoms' spheres.

#### Energy loss and films

A fast electron loses energy in proportion to −Im(1/ε), which peaks at a plasmon, where ε₁ passes through zero. A peak at which ε₁ stays far from zero comes from transitions between bands, and the main plasmon can lie above the range shown. Local fields, which are left out, move such peaks, and transitions above 30 eV count here only by their static part. The curve is highest near the end of its range, and isn't reliable there, since local fields can damp such a rise strongly and the calculated bands are running out.

A free-standing film of thickness d passes the share |(1 − r²) e^(iδ) / (1 − r² e^(2iδ))|² of the light, with r = (√ε − 1)/(√ε + 1) and δ = 2π √ε d/λ. The table gives it in %, for the mean permittivity.

| Wavelength (nm) | 50 nm | 200 nm | 1000 nm |
| --- | --- | --- | --- |
| 193 | 5.9 | 0.0 | 0.0 |
| 248 | 23.5 | 0.5 | 0.0 |
| 355 | 68.0 | 91.3 | 79.5 |
| 405 | 71.1 | 88.6 | 98.5 |
| 486 | 76.3 | 73.1 | 78.1 |
| 589 | 81.6 | 90.2 | 99.0 |
| 656 | 84.3 | 98.8 | 81.6 |
| 1064 | 93.0 | 79.5 | 88.6 |
| 1550 | 96.5 | 76.8 | 90.3 |
| 2500 | 98.6 | 85.0 | 79.8 |

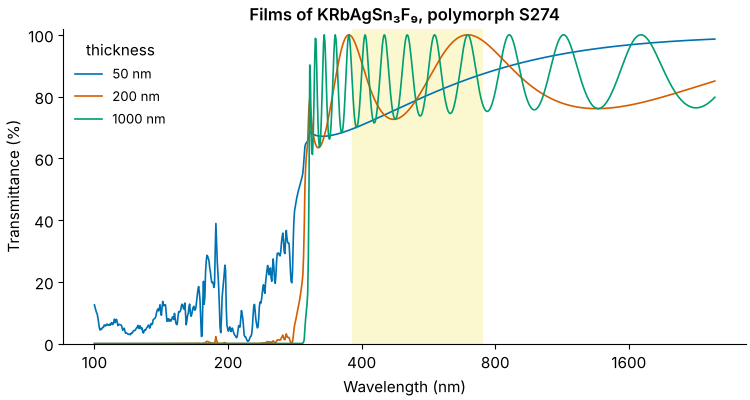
The transmittance of free-standing films of fine grains, with their interference fringes, moved up by 0.71 eV to HSE06's gap. Yellow marks the visible range.

#### Refractive index

Under the gap the principal indices are the roots of the tensor's eigenvalues, and the birefringence is the greatest less the least. The lattice's part, which lowers the index in the infrared, is left out.

| Wavelength (nm) | Least | Middle | Greatest | Mean | Birefringence |
| --- | --- | --- | --- | --- | --- |
| 355 | 1.896 | 1.901 | 1.921 | 1.906 | 0.026 |
| 405 | 1.821 | 1.839 | 1.844 | 1.835 | 0.023 |
| 486 | 1.768 | 1.783 | 1.795 | 1.782 | 0.028 |
| 589 | 1.737 | 1.750 | 1.766 | 1.751 | 0.029 |
| 656 | 1.725 | 1.738 | 1.755 | 1.739 | 0.030 |
| 1064 | 1.699 | 1.710 | 1.729 | 1.713 | 0.030 |
| 1550 | 1.691 | 1.702 | 1.721 | 1.705 | 0.030 |
| 2500 | 1.687 | 1.697 | 1.717 | 1.700 | 0.030 |
| 5000 | 1.685 | 1.695 | 1.715 | 1.698 | 0.030 |

The Abbe number is (n₅₈₉ − 1)/(n₄₈₆ − n₆₅₆) = 0.7510/0.04256 = 18. Infrared phonons and excitons, which are missing, would both lower it.

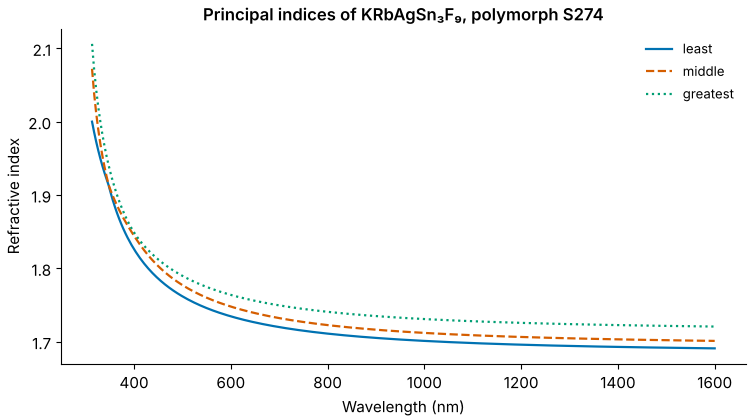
The three principal refractive indices where the crystal doesn't absorb by direct transitions, moved up by 0.71 eV to HSE06's gap. The lattice's part is left out.

Up to 3.04 eV the mean permittivity fits Sellmeier's form n² = 1.8549 + 1.0283 λ²/(λ² − 0.05239), with λ in µm, and misses by 2.9e-04 as a root mean square. From it come the group index, n − λ dn/dλ, and the dispersion of the group velocity, λ³/(2πc²) d²n/dλ². The lattice's part, which turns the dispersion negative in the infrared, is left out.

| Wavelength (nm) | Index | Group index | Dispersion (fs²/mm) |
| --- | --- | --- | --- |
| 486 | 1.782 | 1.994 | 731 |
| 589 | 1.751 | 1.874 | 467 |
| 656 | 1.739 | 1.833 | 379 |
| 1064 | 1.713 | 1.743 | 183 |
| 1550 | 1.705 | 1.718 | 116 |
| 2500 | 1.701 | 1.706 | 69 |

#### Excitons

The gap is indirect, so this is the exciton between the two band edges, and not the one that light makes directly. The band structure's run gave the edges' curvatures along x, y and z, as inverse masses in units of the free electron's: 0.273, 0.000, 0.367 for holes and 0.094, 2.215, -0.010 for electrons. Their means are 0.213 and 0.766, so the reduced mass is μ = 1/(0.213 + 0.766) = 1.021. With the electronic permittivity ε = 2.88, the hydrogen model binds an exciton by 13.606 eV × μ/ε² = 1671 meV, at a radius of 0.529 Å × ε/μ = 1.5 Å. That radius is under 8 Å, the least at which the model is trusted here, so the number only says that the exciton is tightly bound.

#### Error bars

Each value was found again from the coarser mesh's spectrum, and with the gap raised by its own error bar. Its error bar is the root of the sum of the two changes' squares. That covers the sampling of the Brillouin zone alone. The last column has each value with r²SCAN+rVV10's own gap, and so shows how much it hangs on the functional. Neither covers excitons, local fields or the lattice's motion.

|  | Finer mesh | Coarser mesh | Gap raised by its error bar | ± | With no shift |
| --- | --- | --- | --- | --- | --- |
| Mean electronic permittivity after the shift | 2.883 | 2.880 | 2.878 | 0.006 | 3.069 |
| Least principal permittivity | 2.838 | 2.837 | 2.833 | 0.005 | 3.018 |
| Greatest principal permittivity | 2.939 | 2.940 | 2.934 | 0.005 | 3.129 |
| Mean index at 589 nm | 1.7510 | 1.7498 | 1.7488 | 0.0025 | 1.8335 |
| Birefringence at 589 nm without local fields | 0.0292 | 0.0312 | 0.0292 | 0.0020 | 0.0270 |
| Abbe number | 17.6 | 17.8 | 17.8 | 0.3 | 11.5 |
| Energy at which absorption first reaches 1 per µm (eV) | 4.088 | 4.112 | 4.110 | 0.033 | 3.379 |
| Absorption 0.5 eV above the least direct gap (1/µm) | 18.02 | 17.27 | 18.31 | 0.81 | 15.23 |
| Absorption 1 eV above the least direct gap (1/µm) | 24.05 | 22.19 | 23.89 | 1.87 | 20.38 |
| Reflectance at 589 nm (%) | 7.45 | 7.44 | 7.42 | 0.04 | 8.65 |

The error bar of HSE06's gaps is the 0.0224 eV between its two meshes, and covers the mesh alone.

#### Limits

The least gap is 0.07 eV under the least direct one, and absorption between the two, which needs a phonon, is left out.

The shift rests on HSE06. Another hybrid can give another gap, which the error bars don't cover.

The exciton's radius is too small for the hydrogen model, so its binding is only a rough size.

Local fields differ between the axes, so they can change the birefringence by far more than its error bar here. A self-consistent response to a field includes them, and this spectrum doesn't.





Further known sources of error: the limited number of empty bands.

## Carrier masses of KRbAgSn3F9 (S274)

The bands are VASP's, in r²SCAN, with a Hubbard U where the polymorph has one.

The values are those of state S274, which stands for the polymorph.

### The bands

The cell, in Å, is the one relaxed in r²SCAN+rVV10, with 30 atoms. Tensors below are in its Cartesian frame, directions in square brackets are the nearest short multiples of its vectors, within 8°, and k-points are fractions of its reciprocal vectors.

```
    6.0919     0.0005     0.0090
    0.0001     8.5621    -0.0062
   -2.9122    -2.1784    10.5436
```

The density was found in r²SCAN without spin–orbit coupling, in VASP, with plane waves to 500 eV on a 5×3×3 mesh. rVV10, which serves the forces, is left out. The density didn't settle in a first try, of 16 steps, which the time below includes. The last run stopped on the change in energy, with the density's residual still at 0.042.

VASP printed these iterations, with the energy, its change and the residuals:

```
       N       E                     dE             d eps       ncg     rms          rms(c)
DAV:   1     0.833599037407E+04    0.83360E+04   -0.74199E+04 13540   0.906E+03
DAV:   2     0.348603664503E+04   -0.48500E+04   -0.44736E+04 12225   0.243E+03
DAV:   3     0.820486471163E+03   -0.26656E+04   -0.25330E+04 13056   0.868E+02
DAV:   4    -0.134833710883E+03   -0.95532E+03   -0.90976E+03 14662   0.617E+02
DAV:   5    -0.399889902119E+03   -0.26506E+03   -0.25393E+03 14916   0.500E+02
DAV:   6    -0.473638981814E+03   -0.73749E+02   -0.71485E+02 15492   0.277E+02    0.564E+02
DAV:   7    -0.379219538522E+03    0.94419E+02   -0.22989E+02 15548   0.111E+02    0.262E+02
DAV:   8    -0.374768663494E+03    0.44509E+01   -0.66707E+01 15548   0.687E+01    0.795E+01
DAV:   9    -0.370620995627E+03    0.41477E+01   -0.27358E+01 15548   0.365E+01    0.363E+01
DAV:  10    -0.365713211214E+03    0.49078E+01   -0.24973E+01 15548   0.614E+01    0.323E+01
DAV:  11    -0.366363167525E+03   -0.64996E+00   -0.10463E+01 15364   0.331E+01    0.446E+01
DAV:  12    -0.366643123206E+03   -0.27996E+00   -0.31377E+00 13940   0.253E+01    0.340E+01
DAV:  13    -0.367124993075E+03   -0.48187E+00   -0.25296E+00 15548   0.122E+01    0.275E+01
DAV:  14    -0.367040176238E+03    0.84817E-01   -0.47815E-01 15460   0.641E+00    0.269E+01
DAV:  15    -0.366757321499E+03    0.28285E+00   -0.53041E-01 14252   0.122E+01    0.134E+01
DAV:  16    -0.366702674674E+03    0.54647E-01   -0.32192E-01 15180   0.660E+00    0.282E+00
DAV:  17    -0.366716921766E+03   -0.14247E-01   -0.63986E-02 14884   0.362E+00    0.467E+00
DAV:  18    -0.366695565512E+03    0.21356E-01   -0.78530E-02 15164   0.496E+00    0.123E+00
DAV:  19    -0.366697797991E+03   -0.22325E-02   -0.26186E-02 15020   0.130E+00    0.170E+00
DAV:  20    -0.366697991494E+03   -0.19350E-03   -0.50902E-03 14852   0.644E-01    0.160E+00
DAV:  21    -0.366697965538E+03    0.25956E-04   -0.10419E-03 11572   0.320E-01    0.153E+00
DAV:  22    -0.366697963549E+03    0.19896E-05   -0.17401E-03 12620   0.460E-01    0.603E-01
DAV:  23    -0.366698109259E+03   -0.14571E-03   -0.88856E-04 12076   0.300E-01    0.357E-01
DAV:  24    -0.366698128793E+03   -0.19534E-04   -0.21500E-04  6836   0.164E-01    0.388E-01
DAV:  25    -0.366698083129E+03    0.45663E-04   -0.43279E-04  9396   0.376E-01    0.118E-01
DAV:  26    -0.366698063591E+03    0.19539E-04   -0.32119E-04  7092   0.267E-01    0.418E-01
DAV:  27    -0.366698083534E+03   -0.19944E-04   -0.92348E-05  5524   0.145E-01    0.417E-01
DAV:  28    -0.366698092339E+03   -0.88042E-05   -0.51162E-05  5084   0.131E-01
   1 F= -.36669809E+03 E0= -.36669809E+03  d E =-.550541E-34
```

Transport needs the bands' slopes within a few kT of each edge, which a uniform mesh smooths over where a valley is narrow. So the levels were found on an 8×6×4 mesh, and its spacing was then halved, up to three times, wherever a band bends sharply near an edge. That gave 198 distinct k-points, 100 of them on the uniform mesh. 5 valence and 6 conduction bands come within 1.2 eV of the edges, and BoltzTraP2 fitted each by a Fourier series that reaches 93 Å in real space. The density, the levels and the fit took 15356 s on 16 CPUs (AMD EPYC).

These are the levels in eV that VASP returned at the 160 k-points that come nearest to either edge, with the nearest first. V1 is the highest valence level and C1 the lowest conduction level.

| k | V3 | V2 | V1 | C1 | C2 | C3 |
| --- | --- | --- | --- | --- | --- | --- |
| (0.438, 0, −0.25) | 0.5882 | 0.9275 | 1.0275 | 4.4272 | 4.7329 | 4.8968 |
| (0, 0, 0.5) | 0.4912 | 0.8745 | 1.1078 | 5.2475 | 5.3014 | 5.7308 |
| (0.438, 0, −0.125) | 0.5877 | 0.9274 | 1.0272 | 4.4277 | 4.7291 | 4.9037 |
| (0, 0.167, 0.5) | 0.4542 | 0.9123 | 1.1069 | 5.2724 | 5.2873 | 5.7635 |
| (0.438, 0, −0.375) | 0.5887 | 0.9274 | 1.0293 | 4.4316 | 4.7352 | 4.8990 |
| (0.438, 0, 0) | 0.5876 | 0.9271 | 1.0285 | 4.4327 | 4.7295 | 4.9127 |
| (0.5, 0, 0.125) | 0.5914 | 0.9225 | 1.0334 | 4.4339 | 4.7073 | 4.8856 |
| (0.5, 0, 0) | 0.5912 | 0.9226 | 1.0331 | 4.4340 | 4.7017 | 4.8873 |
| (0.5, 0, 0.25) | 0.5919 | 0.9225 | 1.0341 | 4.4342 | 4.7156 | 4.8753 |
| (0.5, 0, 0.375) | 0.5923 | 0.9226 | 1.0347 | 4.4352 | 4.7147 | 4.8717 |
| (0.5, 0, 0.5) | 0.5925 | 0.9227 | 1.0350 | 4.4358 | 4.7116 | 4.8722 |
| (0.438, 0, 0.5) | 0.5889 | 0.9269 | 1.0314 | 4.4379 | 4.7426 | 4.9004 |
| (0, 0.333, 0.5) | 0.3542 | 0.9898 | 1.0968 | 5.2526 | 5.3104 | 5.6690 |
| (0.375, 0, −0.125) | 0.5773 | 0.9366 | 1.0161 | 4.4383 | 4.7825 | 4.9605 |
| (0.438, 0, 0.125) | 0.5879 | 0.9266 | 1.0308 | 4.4387 | 4.7411 | 4.9107 |
| (0.375, 0, −0.25) | 0.5777 | 0.9368 | 1.0169 | 4.4392 | 4.7846 | 4.9587 |
| (0.438, 0, 0.375) | 0.5888 | 0.9265 | 1.0328 | 4.4421 | 4.7553 | 4.8964 |
| (0.438, 0, 0.25) | 0.5884 | 0.9263 | 1.0326 | 4.4422 | 4.7561 | 4.8992 |
| (0.125, 0.167, 0.5) | 0.4678 | 0.9082 | 1.0923 | 4.9764 | 5.2958 | 5.5281 |
| (0, 0.333, 0.25) | 0.3750 | 0.9820 | 1.0904 | 5.2206 | 5.2751 | 5.6591 |
| (0, 0.167, 0.25) | 0.4619 | 0.9092 | 1.0903 | 5.1753 | 5.2715 | 5.7670 |
| (0.125, 0, 0.5) | 0.5067 | 0.8899 | 1.0896 | 4.9568 | 5.2819 | 5.4758 |
| (0.125, 0.167, 0.25) | 0.4758 | 0.9045 | 1.0882 | 4.9641 | 5.2802 | 5.5291 |
| (0.375, 0, 0) | 0.5771 | 0.9364 | 1.0187 | 4.4471 | 4.7885 | 4.9678 |
| (0.125, −0.167, 0.5) | 0.4723 | 0.9182 | 1.0870 | 4.9803 | 5.3119 | 5.5255 |
| (0.375, 0, −0.375) | 0.5782 | 0.9366 | 1.0205 | 4.4494 | 4.7935 | 4.9631 |
| (0.125, 0.333, 0.25) | 0.3861 | 0.9566 | 1.0829 | 5.0365 | 5.3462 | 5.4954 |
| (0.125, 0.333, 0.5) | 0.3667 | 0.9628 | 1.0819 | 5.0303 | 5.3586 | 5.5113 |
| (0, 0, 0.25) | 0.4912 | 0.8744 | 1.0815 | 5.1033 | 5.3005 | 5.7301 |
| (0.438, −0.083, −0.125) | 0.5788 | 0.9186 | 1.0142 | 4.4540 | 4.7087 | 4.9157 |
| (0.438, 0.083, −0.25) | 0.5796 | 0.9133 | 1.0190 | 4.4545 | 4.7066 | 4.9143 |
| (0.438, −0.083, −0.25) | 0.5799 | 0.9182 | 1.0150 | 4.4546 | 4.7102 | 4.9144 |
| (0.438, 0.083, −0.125) | 0.5795 | 0.9126 | 1.0193 | 4.4563 | 4.7048 | 4.9164 |
| (0, 0.167, −0.25) | 0.4497 | 0.9139 | 1.0774 | 5.1118 | 5.2920 | 5.7641 |
| (0.125, 0, 0.25) | 0.5064 | 0.8894 | 1.0772 | 4.9202 | 5.2492 | 5.4755 |
| (0.438, 0.083, −0.375) | 0.5796 | 0.9135 | 1.0204 | 4.4582 | 4.7097 | 4.9162 |
| (0.438, −0.083, 0) | 0.5783 | 0.9187 | 1.0151 | 4.4584 | 4.7079 | 4.9193 |
| (0.375, −0.083, −0.125) | 0.5684 | 0.9283 | 1.0076 | 4.4588 | 4.7700 | 4.9747 |
| (0.375, 0, 0.125) | 0.5774 | 0.9360 | 1.0230 | 4.4597 | 4.8063 | 4.9691 |
| (0.438, −0.083, −0.375) | 0.5807 | 0.9177 | 1.0171 | 4.4601 | 4.7111 | 4.9171 |
| (0.375, 0.083, −0.25) | 0.5687 | 0.9174 | 1.0176 | 4.4607 | 4.7698 | 4.9748 |
| (0.375, −0.083, −0.25) | 0.5698 | 0.9274 | 1.0093 | 4.4618 | 4.7714 | 4.9750 |
| (0.375, 0.083, −0.125) | 0.5692 | 0.9163 | 1.0179 | 4.4620 | 4.7690 | 4.9763 |
| (0.438, 0.083, 0) | 0.5796 | 0.9118 | 1.0210 | 4.4620 | 4.7090 | 4.9188 |
| (0.375, 0, 0.5) | 0.5785 | 0.9362 | 1.0247 | 4.4621 | 4.8122 | 4.9632 |
| (0, 0.333, −0.25) | 0.3488 | 0.9914 | 1.0727 | 5.1754 | 5.2630 | 5.6429 |
| (0, 0.5, 0.5) | 0.2330 | 1.0456 | 1.0723 | 5.2568 | 5.2793 | 5.7461 |
| (0.125, −0.333, 0.5) | 0.3762 | 0.9767 | 1.0722 | 5.0391 | 5.3742 | 5.4947 |
| (0.438, 0.083, 0.5) | 0.5797 | 0.9131 | 1.0225 | 4.4647 | 4.7169 | 4.9177 |
| (0.5, 0.083, 0.125) | 0.5829 | 0.9115 | 1.0204 | 4.4647 | 4.6837 | 4.8950 |
| (0.438, −0.083, 0.125) | 0.5787 | 0.9182 | 1.0173 | 4.4648 | 4.7144 | 4.9186 |
| (0.5, 0.083, 0) | 0.5826 | 0.9118 | 1.0200 | 4.4649 | 4.6769 | 4.8965 |
| (0.125, −0.167, 0.25) | 0.4654 | 0.9195 | 1.0701 | 4.9272 | 5.2703 | 5.5235 |
| (0.5, 0.083, −0.125) | 0.5829 | 0.9118 | 1.0202 | 4.4650 | 4.6775 | 4.8954 |
| (0.5, 0.083, 0.25) | 0.5834 | 0.9115 | 1.0211 | 4.4651 | 4.6888 | 4.8934 |
| (0.5, 0.083, −0.25) | 0.5834 | 0.9118 | 1.0208 | 4.4652 | 4.6824 | 4.8933 |
| (0.375, −0.083, 0) | 0.5675 | 0.9290 | 1.0092 | 4.4661 | 4.7745 | 4.9792 |
| (0.5, 0.083, −0.375) | 0.5839 | 0.9118 | 1.0215 | 4.4661 | 4.6831 | 4.8939 |
| (0.5, 0.083, 0.375) | 0.5839 | 0.9117 | 1.0216 | 4.4663 | 4.6857 | 4.8947 |
| (0.438, −0.083, 0.5) | 0.5810 | 0.9172 | 1.0192 | 4.4665 | 4.7169 | 4.9170 |
| (0.5, 0.083, 0.5) | 0.5841 | 0.9119 | 1.0218 | 4.4669 | 4.6820 | 4.8956 |
| (0.438, 0.083, 0.125) | 0.5797 | 0.9113 | 1.0231 | 4.4678 | 4.7218 | 4.9169 |
| (0.375, 0, 0.25) | 0.5780 | 0.9358 | 1.0265 | 4.4687 | 4.8287 | 4.9601 |
| (0, 0.5, 0.25) | 0.2620 | 1.0363 | 1.0661 | 5.2027 | 5.2709 | 5.6942 |
| (0.125, −0.167, −0.25) | 0.4775 | 0.9147 | 1.0659 | 4.9061 | 5.2568 | 5.5292 |
| (0.438, −0.083, 0.25) | 0.5796 | 0.9175 | 1.0194 | 4.4692 | 4.7245 | 4.9141 |
| (0, 0.333, 0) | 0.3693 | 0.9838 | 1.0655 | 5.1421 | 5.2340 | 5.6389 |
| (0.375, 0, 0.375) | 0.5784 | 0.9359 | 1.0272 | 4.4697 | 4.8319 | 4.9568 |
| (0.375, 0.083, −0.375) | 0.5684 | 0.9180 | 1.0203 | 4.4697 | 4.7779 | 4.9776 |
| (0.438, 0.083, 0.375) | 0.5798 | 0.9122 | 1.0242 | 4.4697 | 4.7286 | 4.9151 |
| (0.438, −0.083, 0.375) | 0.5806 | 0.9171 | 1.0203 | 4.4700 | 4.7254 | 4.9135 |
| (0.125, 0.167, −0.25) | 0.4668 | 0.9064 | 1.0648 | 4.8821 | 5.2429 | 5.5280 |
| (0.438, 0.083, 0.25) | 0.5798 | 0.9114 | 1.0245 | 4.4707 | 4.7326 | 4.9135 |
| (0.125, 0.333, 0) | 0.3886 | 0.9525 | 1.0637 | 4.9688 | 5.3163 | 5.4534 |
| (0.125, 0.333, −0.25) | 0.3692 | 0.9584 | 1.0629 | 4.9601 | 5.3283 | 5.4753 |
| (0.375, 0.083, 0) | 0.5697 | 0.9156 | 1.0210 | 4.4724 | 4.7774 | 4.9802 |
| (0.375, −0.083, −0.375) | 0.5709 | 0.9268 | 1.0133 | 4.4734 | 4.7796 | 4.9785 |
| (0.125, −0.333, −0.25) | 0.3925 | 0.9697 | 1.0607 | 4.9946 | 5.3515 | 5.4469 |
| (0.125, 0, −0.25) | 0.5068 | 0.8891 | 1.0606 | 4.8610 | 5.2260 | 5.4755 |
| (0.125, 0.167, 0) | 0.4746 | 0.9025 | 1.0601 | 4.8694 | 5.2315 | 5.5286 |
| (0, 0.167, 0) | 0.4574 | 0.9108 | 1.0584 | 5.0332 | 5.2782 | 5.7672 |
| (0.125, −0.333, 0.25) | 0.3638 | 0.9788 | 1.0570 | 4.9874 | 5.3659 | 5.4624 |
| (0.25, 0.167, 0.25) | 0.5103 | 0.8953 | 1.0567 | 4.6963 | 5.0327 | 5.2358 |
| (0.375, −0.083, 0.125) | 0.5676 | 0.9290 | 1.0131 | 4.4788 | 4.7878 | 4.9806 |
| (0, 0.5, 0) | 0.2722 | 1.0313 | 1.0555 | 5.1883 | 5.2231 | 5.6857 |
| (0.25, 0.167, 0.5) | 0.5045 | 0.8978 | 1.0537 | 4.6834 | 5.0190 | 5.2375 |
| (0.375, 0.083, 0.5) | 0.5686 | 0.9178 | 1.0243 | 4.4829 | 4.7945 | 4.9784 |
| (0, 0, 0) | 0.4911 | 0.8743 | 1.0517 | 4.9850 | 5.2997 | 5.7295 |
| (0.312, 0, −0.125) | 0.5616 | 0.9375 | 1.0123 | 4.4851 | 4.8569 | 5.0537 |
| (0.375, 0.083, 0.125) | 0.5698 | 0.9153 | 1.0250 | 4.4852 | 4.7963 | 4.9790 |
| (0.375, −0.083, 0.5) | 0.5710 | 0.9268 | 1.0171 | 4.4858 | 4.7961 | 4.9768 |
| (0.125, −0.167, 0) | 0.4705 | 0.9154 | 1.0472 | 4.8483 | 5.2366 | 5.5242 |
| (0.125, 0.5, 0.5) | 0.2546 | 1.0208 | 1.0468 | 5.1518 | 5.1851 | 5.6840 |
| (0.125, 0, 0) | 0.5064 | 0.8883 | 1.0463 | 4.8210 | 5.2109 | 5.4730 |
| (0.375, −0.083, 0.25) | 0.5687 | 0.9283 | 1.0170 | 4.4891 | 4.8055 | 4.9749 |
| (0.125, 0.5, 0.25) | 0.2700 | 1.0148 | 1.0450 | 5.1304 | 5.1802 | 5.6509 |
| (0.312, 0, −0.25) | 0.5619 | 0.9378 | 1.0143 | 4.4902 | 4.8609 | 5.0543 |
| (0.25, 0, 0.5) | 0.5434 | 0.9260 | 1.0448 | 4.6393 | 5.0194 | 5.1776 |
| (0.125, −0.333, 0) | 0.3798 | 0.9715 | 1.0447 | 4.9402 | 5.3427 | 5.4331 |
| (0.25, 0, 0.25) | 0.5428 | 0.9258 | 1.0436 | 4.6382 | 5.0173 | 5.1788 |
| (0.375, −0.083, 0.375) | 0.5701 | 0.9274 | 1.0186 | 4.4919 | 4.8104 | 4.9720 |
| (0.375, 0.083, 0.375) | 0.5690 | 0.9168 | 1.0273 | 4.4922 | 4.8130 | 4.9737 |
| (0.25, 0.167, 0) | 0.5116 | 0.8908 | 1.0425 | 4.6435 | 4.9854 | 5.2397 |
| (0.375, 0.083, 0.25) | 0.5696 | 0.9158 | 1.0276 | 4.4930 | 4.8147 | 4.9732 |
| (0.25, −0.167, 0.5) | 0.5112 | 0.9168 | 1.0407 | 4.6925 | 5.0278 | 5.2343 |
| (0.25, 0.167, −0.25) | 0.5058 | 0.8931 | 1.0393 | 4.6285 | 4.9793 | 5.2377 |
| (0.312, 0, 0) | 0.5614 | 0.9376 | 1.0155 | 4.4965 | 4.8649 | 5.0581 |
| (0.125, 0.5, −0.25) | 0.2848 | 1.0114 | 1.0381 | 5.1072 | 5.1655 | 5.6328 |
| (0.312, 0.083, 0.25) | 0.5540 | 0.9177 | 1.0362 | 4.5543 | 4.9102 | 5.0685 |
| (0.25, −0.167, 0.25) | 0.5042 | 0.9186 | 1.0359 | 4.6777 | 5.0132 | 5.2349 |
| (0.312, −0.083, −0.125) | 0.5528 | 0.9307 | 1.0089 | 4.5009 | 4.8521 | 5.0684 |
| (0.125, 0.5, 0) | 0.2881 | 1.0082 | 1.0336 | 5.1044 | 5.1424 | 5.6320 |
| (0.312, 0.083, 0.5) | 0.5522 | 0.9194 | 1.0332 | 4.5440 | 4.8933 | 5.0717 |
| (0.25, 0.333, 0.25) | 0.4189 | 0.8928 | 1.0315 | 4.8122 | 5.1117 | 5.3952 |
| (0.312, 0.083, −0.125) | 0.5533 | 0.9160 | 1.0216 | 4.5043 | 4.8522 | 5.0701 |
| (0.312, 0, 0.375) | 0.5625 | 0.9385 | 1.0298 | 4.5379 | 4.9244 | 5.0506 |
| (0.312, 0.083, −0.25) | 0.5523 | 0.9173 | 1.0222 | 4.5063 | 4.8548 | 5.0698 |
| (0.312, 0, 0.25) | 0.5621 | 0.9384 | 1.0280 | 4.5334 | 4.9142 | 5.0552 |
| (0.25, −0.167, −0.25) | 0.5126 | 0.9116 | 1.0277 | 4.6400 | 4.9844 | 5.2385 |
| (0.25, 0.333, 0.5) | 0.4060 | 0.8957 | 1.0276 | 4.7868 | 5.1025 | 5.3970 |
| (0.312, 0, 0.5) | 0.5626 | 0.9385 | 1.0269 | 4.5282 | 4.9041 | 5.0559 |
| (0.312, 0, −0.375) | 0.5624 | 0.9383 | 1.0204 | 4.5086 | 4.8772 | 5.0577 |
| (0.25, 0, −0.25) | 0.5429 | 0.9242 | 1.0263 | 4.5832 | 4.9665 | 5.1781 |
| (0.312, 0.083, 0) | 0.5541 | 0.9157 | 1.0255 | 4.5185 | 4.8621 | 5.0736 |
| (0.25, 0, 0) | 0.5425 | 0.9237 | 1.0252 | 4.5823 | 4.9651 | 5.1786 |
| (0.312, −0.083, 0.375) | 0.5538 | 0.9332 | 1.0249 | 4.5547 | 4.9120 | 5.0657 |
| (0.25, −0.167, 0) | 0.5056 | 0.9127 | 1.0227 | 4.6236 | 4.9773 | 5.2349 |
| (0.312, 0.167, −0.125) | 0.5287 | 0.8840 | 1.0225 | 4.5518 | 4.8615 | 5.1165 |
| (0.312, 0.167, −0.25) | 0.5263 | 0.8858 | 1.0223 | 4.5505 | 4.8619 | 5.1159 |
| (0.312, 0, 0.125) | 0.5616 | 0.9381 | 1.0221 | 4.5168 | 4.8864 | 5.0608 |
| (0.25, 0.333, 0) | 0.4262 | 0.8871 | 1.0218 | 4.7704 | 5.0876 | 5.3917 |
| (0.375, 0.167, −0.25) | 0.5434 | 0.8810 | 1.0047 | 4.5165 | 4.7665 | 5.0219 |
| (0.312, −0.083, −0.375) | 0.5555 | 0.9308 | 1.0180 | 4.5289 | 4.8727 | 5.0728 |
| (0.25, 0.333, −0.25) | 0.4132 | 0.8895 | 1.0179 | 4.7438 | 5.0825 | 5.3983 |
| (0.312, −0.083, 0.125) | 0.5511 | 0.9335 | 1.0161 | 4.5293 | 4.8757 | 5.0739 |
| (0.375, 0.167, −0.125) | 0.5449 | 0.8793 | 1.0057 | 4.5202 | 4.7674 | 5.0228 |
| (0.375, 0.167, 0.25) | 0.5444 | 0.8795 | 1.0144 | 4.5531 | 4.8049 | 5.0192 |
| (0.375, −0.167, −0.25) | 0.5457 | 0.8965 | 0.9924 | 4.5209 | 4.7663 | 5.0225 |
| (0.375, −0.167, 0) | 0.5413 | 0.8994 | 0.9909 | 4.5216 | 4.7684 | 5.0220 |
| (0.375, 0.167, −0.375) | 0.5422 | 0.8822 | 1.0066 | 4.5244 | 4.7722 | 5.0237 |
| (0.25, −0.333, 0.5) | 0.4197 | 0.9188 | 1.0104 | 4.8120 | 5.0945 | 5.3898 |
| (0.375, 0.167, 0.5) | 0.5420 | 0.8823 | 1.0102 | 4.5387 | 4.7848 | 5.0244 |
| (0.438, 0.167, −0.25) | 0.5547 | 0.8800 | 0.9903 | 4.5256 | 4.6891 | 4.9621 |
| (0.375, 0.167, 0) | 0.5458 | 0.8782 | 1.0090 | 4.5328 | 4.7766 | 5.0244 |
| (0.312, 0.25, −0.25) | 0.4863 | 0.8600 | 1.0077 | 4.6099 | 4.9077 | 5.1892 |
| (0.438, 0.167, −0.375) | 0.5543 | 0.8807 | 0.9911 | 4.5287 | 4.6913 | 4.9637 |
| (0.438, 0.167, −0.125) | 0.5552 | 0.8787 | 0.9912 | 4.5290 | 4.6891 | 4.9630 |
| (0.25, −0.333, 0.25) | 0.4055 | 0.9209 | 1.0055 | 4.7861 | 5.0874 | 5.3827 |
| (0.25, −0.333, −0.25) | 0.4278 | 0.9121 | 1.0022 | 4.7685 | 5.0795 | 5.3999 |
| (0.438, −0.167, −0.375) | 0.5566 | 0.8880 | 0.9852 | 4.5349 | 4.6908 | 4.9653 |
| (0.375, −0.167, 0.5) | 0.5469 | 0.8965 | 0.9993 | 4.5467 | 4.7867 | 5.0220 |
| (0.438, 0.167, 0.5) | 0.5541 | 0.8804 | 0.9931 | 4.5361 | 4.6965 | 4.9655 |
| (0.375, −0.167, 0.25) | 0.5425 | 0.8994 | 0.9978 | 4.5469 | 4.7907 | 5.0196 |
| (0.25, −0.333, 0) | 0.4133 | 0.9135 | 0.9974 | 4.7420 | 5.0752 | 5.3949 |
| (0.438, −0.167, 0.5) | 0.5568 | 0.8876 | 0.9874 | 4.5420 | 4.6951 | 4.9643 |
| (0.438, −0.167, 0.25) | 0.5543 | 0.8889 | 0.9867 | 4.5433 | 4.6995 | 4.9604 |
| (0.438, −0.167, 0.375) | 0.5559 | 0.8879 | 0.9880 | 4.5451 | 4.7007 | 4.9607 |
| (0.5, 0.167, 0.375) | 0.5592 | 0.8824 | 0.9846 | 4.5538 | 4.6525 | 4.9443 |
| (0.5, 0.167, 0.5) | 0.5593 | 0.8826 | 0.9845 | 4.5547 | 4.6490 | 4.9447 |
| (0.5, 0.167, 0.25) | 0.5586 | 0.8821 | 0.9842 | 4.5517 | 4.6570 | 4.9417 |

BoltzTraP2 returned 1.1084 eV for the valence band's top and 4.4267 eV for the conduction band's bottom. Their difference is a gap of 3.318 eV, against 3.273 eV in the run that relaxed the cell, which had rVV10 and other settings. A semilocal gap is too narrow, and a hybrid functional widens it by mixing in exact exchange. In separate runs in our DFT code, the dielectric-dependent hybrid of r²SCAN made this state's gap 2.156 eV wider than r²SCAN did, so for transport the two sides were moved that much further apart. That matters only for carriers that heat excites across it, and leaves the masses as they are.

A series can swing between its points, so 40 further k-points beside the edges were calculated and kept out of the fit:

| k | V1 calculated | V1 fitted | C1 calculated | C1 fitted |
| --- | --- | --- | --- | --- |
| (−0.009, −0.007, −0.493) | 1.1077 | 1.1077 | 5.2425 | 5.2456 |
| (−0.007, 0.019, 0.461) | 1.1070 | 1.1070 | 5.2400 | 5.2417 |
| (0.024, −0.047, 0.476) | 1.1067 | 1.1065 | 5.2178 | 5.2351 |
| (0.044, 0.038, 0.398) | 1.1036 | 1.1034 | 5.1678 | 5.1894 |
| (−0.009, 0.159, 0.257) | 1.0901 | 1.0899 | 5.1680 | 5.1720 |
| (−0.007, 0.185, 0.211) | 1.0846 | 1.0849 | 5.1512 | 5.1522 |
| (0.024, 0.12, 0.226) | 1.0859 | 1.0854 | 5.1265 | 5.1323 |
| (0.044, 0.205, 0.148) | 1.0805 | 1.0813 | 5.0966 | 5.1023 |
| (−0.009, 0.159, −0.493) | 1.1065 | 1.1064 | 5.2558 | 5.2690 |
| (−0.007, 0.185, 0.461) | 1.1070 | 1.1075 | 5.2628 | 5.2731 |
| (0.024, 0.12, 0.476) | 1.1078 | 1.1074 | 5.2312 | 5.2529 |
| (0.044, 0.205, 0.398) | 1.1062 | 1.1076 | 5.1937 | 5.2243 |
| (−0.009, 0.326, −0.493) | 1.0968 | 1.0971 | 5.2466 | 5.2504 |
| (−0.007, 0.352, 0.461) | 1.0956 | 1.0947 | 5.2423 | 5.2541 |
| (0.024, 0.286, 0.476) | 1.1026 | 1.1043 | 5.2383 | 5.2466 |
| (0.044, 0.371, 0.398) | 1.0941 | 1.0918 | 5.2085 | 5.2260 |
| (0.116, 0.159, −0.493) | 1.0939 | 1.0937 | 4.9967 | 5.0014 |
| (0.119, 0.185, 0.461) | 1.0959 | 1.0965 | 5.0051 | 5.0096 |
| (0.149, 0.12, 0.476) | 1.0871 | 1.0863 | 4.9078 | 4.9031 |
| (0.169, 0.205, 0.398) | 1.0844 | 1.0858 | 4.8907 | 4.8778 |
| (0.366, −0.007, 0.007) | 1.0171 | 1.0172 | 4.4525 | 4.4523 |
| (0.369, 0.019, −0.039) | 1.0181 | 1.0181 | 4.4486 | 4.4486 |
| (0.399, −0.047, −0.024) | 1.0170 | 1.0169 | 4.4427 | 4.4423 |
| (0.419, 0.038, −0.102) | 1.0241 | 1.0241 | 4.4348 | 4.4349 |
| (0.366, −0.007, −0.243) | 1.0150 | 1.0152 | 4.4437 | 4.4435 |
| (0.369, 0.019, −0.289) | 1.0180 | 1.0179 | 4.4461 | 4.4461 |
| (0.399, −0.047, −0.274) | 1.0173 | 1.0172 | 4.4399 | 4.4394 |
| (0.419, 0.038, −0.352) | 1.0254 | 1.0254 | 4.4370 | 4.4371 |
| (0.491, −0.007, 0.007) | 1.0329 | 1.0329 | 4.4341 | 4.4341 |
| (0.494, 0.019, −0.039) | 1.0324 | 1.0324 | 4.4354 | 4.4352 |
| (−0.476, −0.047, −0.024) | 1.0291 | 1.0291 | 4.4442 | 4.4434 |
| (−0.456, 0.038, −0.102) | 1.0287 | 1.0287 | 4.4418 | 4.4413 |
| (0.491, −0.007, 0.257) | 1.0343 | 1.0343 | 4.4355 | 4.4356 |
| (0.494, 0.019, 0.211) | 1.0335 | 1.0335 | 4.4364 | 4.4360 |
| (−0.476, −0.047, 0.226) | 1.0286 | 1.0286 | 4.4409 | 4.4410 |
| (−0.456, 0.038, 0.148) | 1.0266 | 1.0266 | 4.4344 | 4.4339 |
| (0.491, −0.007, −0.493) | 1.0347 | 1.0348 | 4.4360 | 4.4360 |
| (0.494, 0.019, 0.461) | 1.0343 | 1.0343 | 4.4375 | 4.4373 |
| (−0.476, −0.047, 0.476) | 1.0304 | 1.0305 | 4.4450 | 4.4449 |
| (−0.456, 0.038, 0.398) | 1.0289 | 1.0289 | 4.4389 | 4.4386 |

Over all the bands, weighted by how near each level is to its edge, the root mean square miss is 0.7 meV. The series overshoots the calculated edges by 1 meV at most.

### Valleys and band edges

A valley is a minimum of a band's distance from the gap. Minima with a barrier of under 15 meV between them count as one valley, which is placed at a point of symmetry if it holds one, and its depth is that of its lowest point. These lie within 0.3 eV of their edge. Copies are those that symmetry makes, less any that are joined in that way, and more copies or bands hold more carriers at the same energy.

| Carriers | k | Depth (eV) | Copies | Bands |
| --- | --- | --- | --- | --- |
| holes | (0, 0, 0.5) | 0.000 | 1 | 1 |
| holes | (0, 0.5, 0.5) | 0.063 | 1 | 1 |
| holes | (0.333, −0.021, 0.222) | 0.168 | 2 | 1 |
| electrons | (0.5, 0, 0) | 0.000 | 1 | 1 |
| electrons | (0.5, −0.167, 0.083) | 0.220 | 2 | 1 |

The highest valence band is 0.31 eV wide among the calculated points, and the lowest conduction band 0.85 eV.

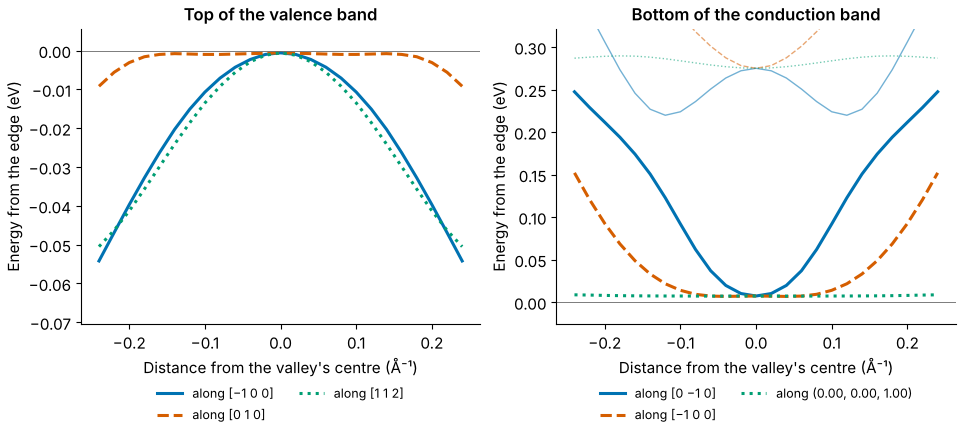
The interpolated bands of KRbAgSn3F9 (S274) near each edge, in r²SCAN, along the three principal axes of that side's conductivity. Thick lines are the band at the edge, and thin ones any of the next three that come into view. The two panels have their own scales.

The band at the holes' edge, in eV from that edge, through k = (0, 0, 0.5):

| Distance (Å⁻¹) | Along [−1 0 0] | Along [0 1 0] | Along [1 1 2] |
| --- | --- | --- | --- |
| −0.24 | −0.0542 | −0.0092 | −0.0505 |
| −0.22 | −0.0469 | −0.0056 | −0.0463 |
| −0.20 | −0.0397 | −0.0031 | −0.0413 |
| −0.18 | −0.0328 | −0.0016 | −0.0357 |
| −0.16 | −0.0263 | −0.0010 | −0.0299 |
| −0.14 | −0.0203 | −0.0008 | −0.0241 |
| −0.12 | −0.0151 | −0.0009 | −0.0186 |
| −0.10 | −0.0107 | −0.0010 | −0.0135 |
| −0.08 | −0.0071 | −0.0010 | −0.0092 |
| −0.06 | −0.0043 | −0.0009 | −0.0056 |
| −0.04 | −0.0023 | −0.0008 | −0.0029 |
| −0.02 | −0.0010 | −0.0007 | −0.0012 |
| 0.00 | −0.0006 | −0.0006 | −0.0006 |
| 0.02 | −0.0010 | −0.0007 | −0.0012 |
| 0.04 | −0.0023 | −0.0008 | −0.0029 |
| 0.06 | −0.0043 | −0.0009 | −0.0056 |
| 0.08 | −0.0071 | −0.0010 | −0.0092 |
| 0.10 | −0.0107 | −0.0010 | −0.0135 |
| 0.12 | −0.0151 | −0.0009 | −0.0186 |
| 0.14 | −0.0203 | −0.0008 | −0.0241 |
| 0.16 | −0.0263 | −0.0010 | −0.0299 |
| 0.18 | −0.0328 | −0.0016 | −0.0357 |
| 0.20 | −0.0397 | −0.0031 | −0.0413 |
| 0.22 | −0.0469 | −0.0056 | −0.0463 |
| 0.24 | −0.0542 | −0.0092 | −0.0505 |

Its rise is its mean move away from the gap at ±0.04 Å⁻¹, and a parabola has m/mₑ = 3.81 eV Å² × k² over that rise. These masses are the fitted series' at this one point, and the next section's average over all the warm carriers.

| Along | Rise (meV) | Mass (mₑ) |
| --- | --- | --- |
| [−1 0 0] | 1.70 | 3.6 |
| [0 1 0] | 0.20 | flat |
| [1 1 2] | 2.30 | 2.7 |

The band at the electrons' edge, in eV from that edge, through k = (0.5, 0, 0):

| Distance (Å⁻¹) | Along [0 −1 0] | Along [−1 0 0] | Along (0.00, 0.00, 1.00) |
| --- | --- | --- | --- |
| −0.24 | 0.2474 | 0.1521 | 0.0087 |
| −0.22 | 0.2289 | 0.1206 | 0.0084 |
| −0.20 | 0.2116 | 0.0926 | 0.0080 |
| −0.18 | 0.1940 | 0.0686 | 0.0077 |
| −0.16 | 0.1741 | 0.0488 | 0.0075 |
| −0.14 | 0.1507 | 0.0332 | 0.0074 |
| −0.12 | 0.1228 | 0.0217 | 0.0073 |
| −0.10 | 0.0920 | 0.0140 | 0.0073 |
| −0.08 | 0.0620 | 0.0093 | 0.0072 |
| −0.06 | 0.0370 | 0.0072 | 0.0072 |
| −0.04 | 0.0197 | 0.0068 | 0.0072 |
| −0.02 | 0.0102 | 0.0071 | 0.0073 |
| 0.00 | 0.0073 | 0.0073 | 0.0073 |
| 0.02 | 0.0102 | 0.0071 | 0.0073 |
| 0.04 | 0.0197 | 0.0068 | 0.0072 |
| 0.06 | 0.0370 | 0.0072 | 0.0072 |
| 0.08 | 0.0620 | 0.0093 | 0.0072 |
| 0.10 | 0.0920 | 0.0140 | 0.0073 |
| 0.12 | 0.1228 | 0.0217 | 0.0073 |
| 0.14 | 0.1507 | 0.0332 | 0.0074 |
| 0.16 | 0.1741 | 0.0488 | 0.0075 |
| 0.18 | 0.1940 | 0.0686 | 0.0077 |
| 0.20 | 0.2116 | 0.0926 | 0.0080 |
| 0.22 | 0.2289 | 0.1206 | 0.0084 |
| 0.24 | 0.2474 | 0.1521 | 0.0087 |

Its rises and masses are found in the same way.

| Along | Rise (meV) | Mass (mₑ) |
| --- | --- | --- |
| [0 −1 0] | 12.40 | 0.49 |
| [−1 0 0] | −0.50 | bends towards the gap |
| (0.00, 0.00, 1.00) | −0.10 | flat |

### Effective masses

The mass that counts for conduction averages over every valley and band that the carriers occupy. With one time τ between collisions, σ = ne²τ/m, so the calculated σ/τ and n give the tensor 1/m without any knowledge of τ.

For holes at 300 K, BoltzTraP2 returned these densities and conductivities, with σ/τ in 10¹⁶ S/(m s):

| Fermi level into the band (eV) | Holes per cm³ | xx | xy | xz | yy | yz | zz |
| --- | --- | --- | --- | --- | --- | --- | --- |
| −0.270 | 1.32×10¹⁶ | 0.0081 | 0.0001 | 0.0000 | 0.0046 | −0.0001 | 0.0034 |
| −0.250 | 2.86×10¹⁶ | 0.0175 | 0.0001 | 0.0000 | 0.0099 | −0.0002 | 0.0074 |
| −0.230 | 6.19×10¹⁶ | 0.0378 | 0.0003 | −0.0001 | 0.0214 | −0.0005 | 0.0161 |
| −0.210 | 1.34×10¹⁷ | 0.0820 | 0.0006 | −0.0002 | 0.0465 | −0.0011 | 0.0349 |
| −0.190 | 2.91×10¹⁷ | 0.1778 | 0.0014 | −0.0004 | 0.1007 | −0.0025 | 0.0756 |
| −0.170 | 6.30×10¹⁷ | 0.3853 | 0.0030 | −0.0010 | 0.2183 | −0.0054 | 0.1638 |
| −0.150 | 1.37×10¹⁸ | 0.8345 | 0.0066 | −0.0021 | 0.4729 | −0.0116 | 0.3546 |
| −0.130 | 2.96×10¹⁸ | 1.8063 | 0.0145 | −0.0045 | 1.0239 | −0.0251 | 0.7665 |
| −0.110 | 6.39×10¹⁸ | 3.9029 | 0.0321 | −0.0096 | 2.2138 | −0.0542 | 1.6518 |
| −0.090 | 1.38×10¹⁹ | 8.4025 | 0.0722 | −0.0205 | 4.7725 | −0.1167 | 3.5360 |
| −0.070 | 2.95×10¹⁹ | 17.9510 | 0.1688 | −0.0431 | 10.2256 | −0.2488 | 7.4635 |
| −0.050 | 6.21×10¹⁹ | 37.7528 | 0.4175 | −0.0875 | 21.6377 | −0.5213 | 15.3027 |

Between those rows, the 1.0×10¹⁷ holes per cm³ of a net doping of 10¹⁷ have this σ/τ, in the same unit:

```
    0.061131     0.000482    -0.000151
    0.000482     0.034634    -0.000850
   -0.000151    -0.000850     0.025998
```

Dividing by ne²/mₑ = 0.2818, also in that unit, gives 1/m in 1/mₑ:

```
    0.21694     0.00171    -0.00054
    0.00171     0.12291    -0.00302
   -0.00054    -0.00302     0.09226
```

Its principal masses are 4.6 along [1 0 0], 8.1 along [0 1 0] and 11 along [1 1 2]. The conductivity mass of grains side by side is their harmonic mean, 6.94 mₑ. The Fermi level lies 0.218 eV from the edge, inside the gap, where one parabolic band of free electrons would hold 5.55×10¹⁵ per cm³. The density-of-states mass is therefore (1.00×10¹⁷/5.55×10¹⁵)^(2/3) = 6.88 mₑ.

With four different tenths of the k-points left out of the fit, though never the two at the edges, the conductivity mass is 6.925, 6.961, 7.116 and 6.953. Its largest change, 0.17 mₑ, is taken as the error from the sampling.

For electrons at 300 K, BoltzTraP2 returned these densities and conductivities, with σ/τ in 10¹⁶ S/(m s):

| Fermi level into the band (eV) | Electrons per cm³ | xx | xy | xz | yy | yz | zz |
| --- | --- | --- | --- | --- | --- | --- | --- |
| −0.230 | 1.42×10¹⁶ | 0.0250 | −0.0006 | −0.0001 | 0.0702 | 0.0000 | 0.0015 |
| −0.210 | 3.08×10¹⁶ | 0.0542 | −0.0012 | −0.0002 | 0.1522 | 0.0000 | 0.0033 |
| −0.190 | 6.67×10¹⁶ | 0.1174 | −0.0027 | −0.0004 | 0.3298 | 0.0000 | 0.0072 |
| −0.170 | 1.44×10¹⁷ | 0.2544 | −0.0058 | −0.0009 | 0.7146 | −0.0001 | 0.0155 |
| −0.150 | 3.13×10¹⁷ | 0.5510 | −0.0126 | −0.0019 | 1.5478 | −0.0002 | 0.0336 |
| −0.130 | 6.77×10¹⁷ | 1.1927 | −0.0272 | −0.0042 | 3.3491 | −0.0003 | 0.0727 |
| −0.110 | 1.46×10¹⁸ | 2.5777 | −0.0588 | −0.0090 | 7.2322 | −0.0007 | 0.1569 |
| −0.090 | 3.15×10¹⁸ | 5.5522 | −0.1265 | −0.0192 | 15.5498 | −0.0016 | 0.3370 |
| −0.070 | 6.71×10¹⁸ | 11.8733 | −0.2698 | −0.0402 | 33.1282 | −0.0037 | 0.7161 |
| −0.050 | 1.41×10¹⁹ | 25.0209 | −0.5647 | −0.0807 | 69.2645 | −0.0086 | 1.4899 |
| −0.030 | 2.86×10¹⁹ | 51.2542 | −1.1412 | −0.1502 | 139.6530 | −0.0209 | 2.9783 |
| −0.010 | 5.47×10¹⁹ | 99.9399 | −2.1682 | −0.2444 | 264.3080 | −0.0522 | 5.5676 |
| +0.010 | 9.62×10¹⁹ | 181.1110 | −3.7566 | −0.3256 | 455.4750 | −0.1259 | 9.4886 |

Between those rows, the 1.0×10¹⁷ electrons per cm³ of a net doping of 10¹⁷ have this σ/τ, in the same unit:

```
    0.1760    -0.0040    -0.0006
   -0.0040     0.4946     0.0000
   -0.0006     0.0000     0.0107
```

Dividing by ne²/mₑ = 0.2818, also in that unit, gives 1/m in 1/mₑ:

```
    0.625    -0.014    -0.002
   -0.014     1.755     0.000
   -0.002     0.000     0.038
```

Its principal masses are 0.57 along [0 1 0], 1.6 along [1 0 0] and 26 along (0.00, 0.00, 1.00). The conductivity mass of grains side by side is their harmonic mean, 1.24 mₑ. The Fermi level lies 0.180 eV from the edge, inside the gap, where one parabolic band of free electrons would hold 2.42×10¹⁶ per cm³. The density-of-states mass is therefore (1.00×10¹⁷/2.42×10¹⁶)^(2/3) = 2.58 mₑ.

With four different tenths of the k-points left out of the fit, though never the two at the edges, the conductivity mass is 1.238, 1.243, 1.240 and 1.243. Its largest change, 0.0023 mₑ, is taken as the error from the sampling. BoltzTraP2's four fits and sums, for both carriers, took 14 s on 4 CPUs (AMD EPYC).

Hotter carriers reach further from the edge, where a band is no longer a parabola and other valleys begin:

| Carriers | T (K) | Lightest | Middle | Heaviest | Conductivity mass | Density-of-states mass |
| --- | --- | --- | --- | --- | --- | --- |
| holes | 300 | 4.61 | 8.12 | 10.9 | 6.94 | 6.88 |
| holes | 600 | 5.57 | 6.79 | 28.4 | 8.29 | 6.21 |
| holes | 900 | 6.69 | 7.08 | over 30 | 9.69 | 5.59 |
| electrons | 300 | 0.570 | 1.60 | 26.2 | 1.24 | 2.58 |
| electrons | 600 | 0.706 | 1.36 | 29.0 | 1.37 | 2.12 |
| electrons | 900 | 0.873 | 1.26 | over 30 | 1.52 | 1.96 |

### The undoped crystal

A band holds carriers as N = 2(m kT/2πħ²)^(3/2) levels at its edge would, with m the density-of-states mass above. Heat then excites nᵢ = √(N_c N_v) exp(−E_g/2kT) of each kind. The gap is 3.318 + 2.156 = 5.474 eV, with the correction from the dielectric-dependent hybrid of r²SCAN, and is kept at its value for atoms at rest. Hybrids differ in how much exact exchange they mix in, and so in the gap. In the calculation of this polymorph's optics, HSE06 widens it by 3.985 − 3.273 = 0.712 eV. That would multiply nᵢ at 300 K by exp((2.156 − 0.712) eV/2kT), which is about 1.3×10¹², and shows how uncertain nᵢ is.

| T (K) | N_c (per cm³) | N_v (per cm³) | E_g/2kT | nᵢ (per cm³) | Fermi level above the valence top (eV) |
| --- | --- | --- | --- | --- | --- |
| 300 | 1.04×10²⁰ | 4.52×10²⁰ | 105.88 | 2.26×10⁻²⁶ | 2.756 |
| 600 | 2.20×10²⁰ | 1.10×10²¹ | 52.94 | 0.00502 | 2.779 |
| 900 | 3.57×10²⁰ | 1.72×10²¹ | 35.29 | 3.69×10⁵ | 2.798 |

### The Hall effect

With one kind of carrier alone, a Hall measurement gives n/r in place of the carriers' density n. With one time between collisions, the factor r is 1 for a single parabolic band, and departs from it where bands are warped or where light and heavy carriers conduct together. The sums were taken on a mesh of 99×63×45. For each carrier, S is the sum of v²(−∂f/∂E) along an axis, in 1/mₑ, and A is that of the slopes times the band's curvature in the plane of two axes, in 1/mₑ². For a field along axis 3, r₃ = A₁₂/(S₁S₂), and likewise for the others. None is given where the carriers would have to move along an axis with a mass over 3, since they would hop. A time that changes with energy would raise r. The fit and these sums took 5 s on 16 CPUs (AMD EPYC).

For electrons, axes 1, 2 and 3 lie along [0 −1 0], [−1 0 0] and (0.00, 0.00, 1.00).

| T (K) | Per cm³ | S₁ | S₂ | S₃ | A₂₃ | A₁₃ | A₁₂ | r₃ |
| --- | --- | --- | --- | --- | --- | --- | --- | --- |
| 300 | 10¹⁷ | 1.755 | 0.6245 | 0.03810 | 0.02319 | 0.05111 | 0.8957 | 0.82 |
| 300 | 10¹⁹ | 1.749 | 0.6287 | 0.03770 | 0.02292 | 0.04994 | 0.8965 | 0.82 |
| 300 | 10²⁰ | 1.677 | 0.6697 | 0.03491 | 0.02089 | 0.04049 | 0.8993 | 0.80 |
| 600 | 10¹⁷ | 1.416 | 0.7358 | 0.03443 | 0.01713 | 0.03208 | 0.8390 | 0.81 |
| 600 | 10¹⁹ | 1.409 | 0.7381 | 0.03436 | 0.01700 | 0.03167 | 0.8377 | 0.81 |
| 600 | 10²⁰ | 1.340 | 0.7590 | 0.03381 | 0.01585 | 0.02836 | 0.8250 | 0.81 |
| 900 | 10¹⁷ | 1.145 | 0.7933 | 0.03307 | 0.01088 | 0.02570 | 0.7797 | 0.86 |
| 900 | 10¹⁹ | 1.140 | 0.7946 | 0.03304 | 0.01077 | 0.02554 | 0.7786 | 0.86 |
| 900 | 10²⁰ | 1.091 | 0.8057 | 0.03279 | 0.009742 | 0.02421 | 0.7683 | 0.87 |

### Limits

A mass's error bar is its largest change when a tenth of the k-points is left out of the fit. That covers the sampling alone, and not the functional or the model. Along (0.00, 0.00, 1.00) the electrons' mass is over 3, so their motion that way would be by hopping, and band transport's values along it aren't to be believed. Spin–orbit coupling is left out of S274, though heavy elements make up much of a band edge in the run that relaxed the cell, so that side's mass is uncertain. No Boltzmann mobility is given for holes. The holes' conductivity mass is over 3 electron masses, so they would go only about an atomic spacing between collisions, and band transport doesn't describe them. No Boltzmann mobility is given for electrons. It would need the static permittivity and the elastic constants of this cell from DFT. Whether the crystal can be doped is a question for its defects.

## Thermoelectric transport in KRbAgSn3F9 (S274)

The bands are VASP's, in r²SCAN, with a Hubbard U where the polymorph has one.

The values are those of state S274, which stands for the polymorph. The bands, and any rates of scattering, are those of the calculation of the carriers.

### From the bands alone

The Seebeck coefficient S is the mean entropy that a carrier takes with it, over its charge. It depends on how the time between collisions changes with energy, and not on its size, so with few carriers, all of one kind, the bands nearly settle it. Rigid bands are filled to each doping. Two simple models show how much it hangs on the scattering: one time for all carriers, and a rate in proportion to the density of states, as sound waves give. σ/τ is the conductivity for each second of that one time. A mean S is tr(σS)/tr σ, in which each direction counts by its conductivity, so off-diagonal terms can put it outside the three entries shown. The second model's rate can turn the sign of S, which is that model's doing and no prediction. Where heat excites about as many carriers as the doping gives, electrons and holes cancel in S, which then hangs on the gap and on the ratio of their times.

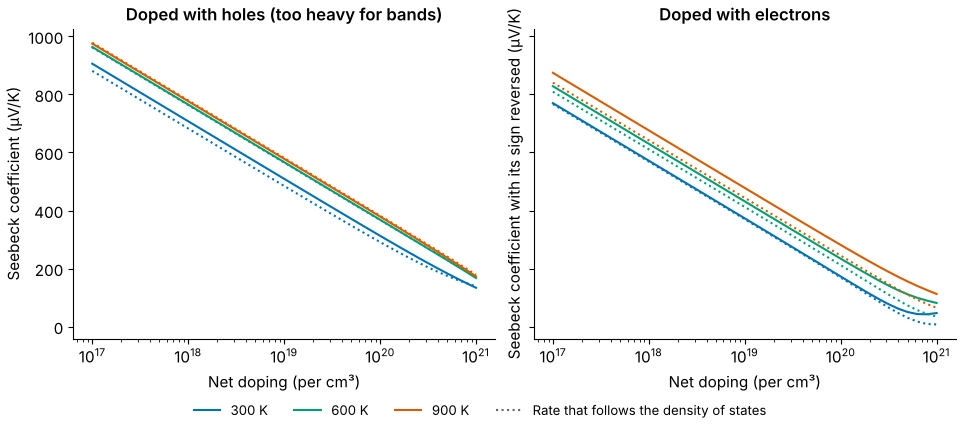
The Seebeck coefficient of KRbAgSn3F9 (S274) from its bands alone, for grains side by side. Solid lines give every carrier the same time between collisions, and dotted ones a rate of scattering in proportion to the density of states. Where the carriers are too heavy for bands, the values are only formal.

With holes, which are too heavy for band transport, so that these are formal values, BoltzTraP2's sums give the following, with S in μV/K:

| T (K) | Net doping per cm³ | Fermi level into the band (eV) | S xx | S yy | S zz | Mean S | Mean S in the second model | σ/τ (S/(m s)) |
| --- | --- | --- | --- | --- | --- | --- | --- | --- |
| 300 | 10¹⁷ | −0.218 | +912 | +959 | +822 | +906 | +881 | 4.06×10¹⁴ |
| 300 | 3×10¹⁷ | −0.189 | +817 | +864 | +727 | +811 | +786 | 1.22×10¹⁵ |
| 300 | 10¹⁸ | −0.158 | +713 | +761 | +624 | +708 | +683 | 4.06×10¹⁵ |
| 300 | 3×10¹⁸ | −0.130 | +618 | +666 | +529 | +613 | +588 | 1.22×10¹⁶ |
| 300 | 10¹⁹ | −0.098 | +515 | +562 | +425 | +509 | +485 | 4.05×10¹⁶ |
| 300 | 3×10¹⁹ | −0.070 | +420 | +468 | +330 | +415 | +391 | 1.21×10¹⁷ |
| 300 | 10²⁰ | −0.037 | +317 | +366 | +224 | +313 | +291 | 3.98×10¹⁷ |
| 300 | 3×10²⁰ | −0.004 | +224 | +276 | +124 | +223 | +208 | 1.15×10¹⁸ |
| 300 | 10²¹ | +0.042 | +124 | +181 | −3 | +134 | +139 | 3.50×10¹⁸ |
| 600 | 10¹⁷ | −0.481 | +958 | +995 | +861 | +964 | +962 | 3.40×10¹⁴ |
| 600 | 3×10¹⁷ | −0.424 | +863 | +901 | +766 | +869 | +867 | 1.02×10¹⁵ |
| 600 | 10¹⁸ | −0.362 | +759 | +797 | +662 | +765 | +763 | 3.40×10¹⁵ |
| 600 | 3×10¹⁸ | −0.305 | +665 | +702 | +568 | +670 | +669 | 1.02×10¹⁶ |
| 600 | 10¹⁹ | −0.243 | +561 | +598 | +464 | +567 | +565 | 3.40×10¹⁶ |
| 600 | 3×10¹⁹ | −0.186 | +466 | +503 | +369 | +472 | +471 | 1.02×10¹⁷ |
| 600 | 10²⁰ | −0.122 | +362 | +399 | +263 | +368 | +367 | 3.38×10¹⁷ |
| 600 | 3×10²⁰ | −0.061 | +267 | +303 | +164 | +273 | +274 | 9.99×10¹⁷ |
| 600 | 10²¹ | +0.016 | +160 | +190 | +44 | +167 | +171 | 3.19×10¹⁸ |
| 900 | 10¹⁷ | −0.757 | +970 | +993 | +884 | +975 | +978 | 2.91×10¹⁴ |
| 900 | 3×10¹⁷ | −0.671 | +875 | +898 | +789 | +880 | +883 | 8.73×10¹⁴ |
| 900 | 10¹⁸ | −0.578 | +771 | +795 | +685 | +777 | +780 | 2.91×10¹⁵ |
| 900 | 3×10¹⁸ | −0.493 | +677 | +700 | +591 | +682 | +685 | 8.72×10¹⁵ |
| 900 | 10¹⁹ | −0.399 | +573 | +596 | +487 | +578 | +581 | 2.91×10¹⁶ |
| 900 | 3×10¹⁹ | −0.314 | +478 | +501 | +392 | +483 | +487 | 8.71×10¹⁶ |
| 900 | 10²⁰ | −0.219 | +374 | +397 | +287 | +379 | +382 | 2.89×10¹⁷ |
| 900 | 3×10²⁰ | −0.129 | +278 | +300 | +189 | +283 | +287 | 8.55×10¹⁷ |
| 900 | 10²¹ | −0.021 | +168 | +187 | +72 | +173 | +178 | 2.70×10¹⁸ |

With four different tenths of the k-points left out of the fit, the mean S at 300 K and 10¹⁹ holes per cm³ is +508.1, +509.4, +509.5 and +509.4.

With electrons, BoltzTraP2's sums give the following, with S in μV/K:

| T (K) | Net doping per cm³ | Fermi level into the band (eV) | S xx | S yy | S zz | Mean S | Mean S in the second model | σ/τ (S/(m s)) |
| --- | --- | --- | --- | --- | --- | --- | --- | --- |
| 300 | 10¹⁷ | −0.180 | −799 | −760 | −757 | −770 | −767 | 2.27×10¹⁵ |
| 300 | 3×10¹⁷ | −0.151 | −704 | −666 | −663 | −675 | −672 | 6.81×10¹⁵ |
| 300 | 10¹⁸ | −0.120 | −600 | −562 | −559 | −572 | −568 | 2.27×10¹⁶ |
| 300 | 3×10¹⁸ | −0.091 | −506 | −467 | −464 | −477 | −474 | 6.81×10¹⁶ |
| 300 | 10¹⁹ | −0.059 | −402 | −363 | −361 | −373 | −370 | 2.27×10¹⁷ |
| 300 | 3×10¹⁹ | −0.029 | −307 | −267 | −268 | −278 | −275 | 6.79×10¹⁷ |
| 300 | 10²⁰ | +0.012 | −202 | −161 | −170 | −173 | −169 | 2.24×10¹⁸ |
| 300 | 3×10²⁰ | +0.070 | −109 | −66 | −96 | −81 | −70 | 6.29×10¹⁸ |
| 300 | 10²¹ | +0.208 | −55 | −38 | −44 | −47 | −7 | 1.59×10¹⁹ |
| 600 | 10¹⁷ | −0.398 | −865 | −809 | −839 | −828 | −809 | 2.05×10¹⁵ |
| 600 | 3×10¹⁷ | −0.341 | −770 | −714 | −744 | −734 | −715 | 6.16×10¹⁵ |
| 600 | 10¹⁸ | −0.279 | −667 | −611 | −640 | −630 | −611 | 2.05×10¹⁶ |
| 600 | 3×10¹⁸ | −0.222 | −572 | −516 | −546 | −535 | −516 | 6.16×10¹⁶ |
| 600 | 10¹⁹ | −0.159 | −468 | −412 | −442 | −432 | −412 | 2.05×10¹⁷ |
| 600 | 3×10¹⁹ | −0.100 | −374 | −317 | −349 | −337 | −317 | 6.12×10¹⁷ |
| 600 | 10²⁰ | −0.029 | −270 | −213 | −248 | −234 | −212 | 2.00×10¹⁸ |
| 600 | 3×10²⁰ | +0.052 | −179 | −121 | −162 | −145 | −115 | 5.67×10¹⁸ |
| 600 | 10²¹ | +0.194 | −103 | −58 | −85 | −81 | −35 | 1.60×10¹⁹ |
| 900 | 10¹⁷ | −0.634 | −913 | −847 | −890 | −874 | −841 | 1.85×10¹⁵ |
| 900 | 3×10¹⁷ | −0.549 | −818 | −753 | −795 | −780 | −746 | 5.56×10¹⁵ |
| 900 | 10¹⁸ | −0.456 | −715 | −649 | −691 | −676 | −642 | 1.85×10¹⁶ |
| 900 | 3×10¹⁸ | −0.370 | −620 | −554 | −597 | −581 | −547 | 5.55×10¹⁶ |
| 900 | 10¹⁹ | −0.276 | −516 | −451 | −493 | −478 | −444 | 1.85×10¹⁷ |
| 900 | 3×10¹⁹ | −0.189 | −422 | −356 | −399 | −384 | −349 | 5.52×10¹⁷ |
| 900 | 10²⁰ | −0.089 | −319 | −253 | −297 | −281 | −245 | 1.81×10¹⁸ |
| 900 | 3×10²⁰ | +0.016 | −228 | −163 | −208 | −192 | −151 | 5.20×10¹⁸ |
| 900 | 10²¹ | +0.174 | −139 | −80 | −122 | −112 | −65 | 1.53×10¹⁹ |

With four different tenths of the k-points left out of the fit, the mean S at 300 K and 10¹⁹ electrons per cm³ is −372.9, −372.5, −372.6 and −372.1.

### Limits

The error bar on a Seebeck coefficient from the bands alone is its largest change when a tenth of the k-points is left out of the fit. That covers the sampling alone, and not the functional or the model. Along (0.00, 0.00, 1.00) the electrons' mass is over 3, so their motion that way would be by hopping, and band transport's values along it aren't to be believed. Spin–orbit coupling is left out of S274, though heavy elements make up much of a band edge in the run that relaxed the cell, so that side's mass is uncertain. No power factor is given for holes. The holes' conductivity mass is over 3 electron masses, so they would go only about an atomic spacing between collisions, and band transport doesn't describe them. No power factor is given for electrons. It would need the static permittivity and the elastic constants of this cell from DFT. The holes are so heavy that they may hop, and the Seebeck coefficient of a band then doesn't apply. The bands are taken as rigid, and as they are at 0 K. Whether the crystal can be doped so far, or survives these temperatures, isn't decided here.
